# Simulated properties of TlPd2Cl5, polymorph S17

The nominal charges in TlPd2Cl5 are Tl +1, Pd +2 and Cl -1. A structure search gave the polymorphs and their orderings their names. “The learned potential” is the interatomic potential of that search. Our DFT code, like VASP, is a plane-wave DFT code. These logs supplement a report on the compound, whose other calculations supply the inputs that aren't derived here.

S17, an ordered state, as relaxed in r²SCAN+rVV10 with no U, in fractional coordinates:
P21; a 5.493, b 8.139, c 8.934, α 90.0, β 99.7, γ 90.0
Tl 2a 0.214 0.304 0.880
Pd 2a 0.864 0.728 0.671
Pd 2a 0.353 0.985 0.671
Cl 2a 0.995 0.914 0.503
Cl 2a 0.246 0.046 0.155
Cl 2a 0.690 0.057 0.847
Cl 2a 0.519 0.668 0.496
Cl 2a 0.776 0.297 0.164
Tl has 9 Cl at 3.17–3.78 Å; Pd has 4 Cl at 2.29–2.34 Å.
By those neighbours, the Tl polyhedra share edges and faces with one another and form sheets; the Pd polyhedra share corners and edges with one another and form chains. All the bonds between cations and anions together form a three-dimensional network.

A calculation below may use another cell or other axes, or relax the structure again.

## Magnetism of TlPd2Cl5, polymorph S17

These runs look for the magnetic ground state. They fix a Hubbard U, try several fillings of the open shells, and go on to compare spin orders where there are any to compare.

Starting structure, polymorph S17, as r²SCAN+rVV10 relaxed it
atoms  volume (Å³ an atom)
16     24.602

Our DFT code, linear response in r²SCAN+U, polymorph S17, in a first state, with U in = Pd 4.0 eV, cell repeated 2×1×1
Crystal: 32 atoms, lattice volume = 787.249 Å³
Pd (atom 10 and its equivalents): n₀ = 8.9763, χ₀ = -0.1605 eV⁻¹, χ = -0.0962 eV⁻¹, U = 4.156 eV
Pd (atom 12 and its equivalents): n₀ = 8.9785, χ₀ = -0.1628 eV⁻¹, χ = -0.0965 eV⁻¹, U = 4.212 eV

U by element, polymorph S17. The U used comes from the state before the last search, as the mean over that element's sites, and the last column is how far it moves when recalculated in that search's lowest state
element  U used (eV)  from             change (eV)
Pd       4.18         linear response  no usable value

Occupation-matrix control in r²SCAN+U, polymorph S17, Pd with 8 electrons: 12 of 12 starts converged (the shell has 10 high-spin fillings), and the lowest 10 are listed
start                               above lowest (eV an ion)  gap (eV)  moments (μB)
↑ z2 xz yz x2-y2 xy, ↓ z2 xz yz     0.0000                    1.98      Pd |m| 0.00 to 0.00
↑ z2 xz yz x2-y2 xy, ↓ z2 yz xy     0.0000                    1.98      Pd |m| 0.00 to 0.00
↑ z2 xz yz x2-y2 xy, ↓ z2 xz xy     0.0000                    1.98      Pd |m| 0.00 to 0.00
↑ z2 xz yz x2-y2 xy, ↓ xz yz x2-y2  0.0000                    1.98      Pd |m| 0.00 to 0.00
↑ z2 xz yz x2-y2 xy, ↓ z2 yz x2-y2  0.0000                    1.98      Pd |m| 0.00 to 0.00
↑ z2 xz yz x2-y2 xy, ↓ z2 xz x2-y2  0.0000                    1.98      Pd |m| 0.00 to 0.00
↑ z2 xz yz x2-y2 xy, ↓ z2 x2-y2 xy  0.0000                    1.98      Pd |m| 0.00 to 0.00
↑ z2 xz yz xy, ↓ z2 xz yz xy        0.0000                    1.98      Pd |m| 0.00 to 0.00
↑ xz yz x2-y2 xy, ↓ xz yz x2-y2 xy  0.0000                    1.98      Pd |m| 0.00 to 0.00
↑ z2 xz yz x2-y2 xy, ↓ yz x2-y2 xy  0.6628                    0.25      Cl |m| 0.03 to 0.11 Pd |m| 0.02 to 1.24

Our DFT code, U-ramping in r²SCAN+U, polymorph S17 (some columns)
ramp step   1: up U = 0.0000 eV  F+E_penalty+E_count = -61708.05635487 eV  (n_scf = 19, accepted)
ramp step   2: up U = 0.2500 eV  F+E_penalty+E_count = -61707.74087165 eV  (n_scf = 10, accepted)
ramp step   3: up U = 0.5000 eV  F+E_penalty+E_count = -61707.42738169 eV  (n_scf = 10, accepted)
ramp step   4: up U = 1.0000 eV  F+E_penalty+E_count = -61706.80593509 eV  (n_scf = 10, accepted)
ramp step   5: up U = 1.5000 eV  F+E_penalty+E_count = -61706.19120687 eV  (n_scf = 10, accepted)
ramp step   6: up U = 2.2500 eV  F+E_penalty+E_count = -61705.28023558 eV  (n_scf = 10, accepted)
ramp step   7: up U = 3.0000 eV  F+E_penalty+E_count = -61704.38094481 eV  (n_scf = 10, accepted)
ramp step   8: up U = 3.7500 eV  F+E_penalty+E_count = -61703.49181167 eV  (n_scf = 10, accepted)
ramp step   9: up U = 4.1800 eV  F+E_penalty+E_count = -61702.98613836 eV  (n_scf = 9, accepted)

The routes to the ground state at that U, polymorph S17. Each is named for its start, which the run is free to leave. The fillings tried have the nominal charge's count of electrons, or one within an electron of it. Where none of them beat the state that the search began with, an element's lowest filling is that state's
route                          E (eV)        gap (eV)  moments (μB)
lowest of all                  -61702.98614  1.981     Pd +0.00,+0.00,-0.00,-0.00
each element's lowest filling  -61702.98614  1.981     Pd -0.00,-0.00,-0.00,-0.00
Our code's search              -61702.98614  1.981     Pd +0.00,+0.00,+0.00,+0.00
U-ramping                      -61702.98614  1.981     Pd +0.00,+0.00,-0.00,-0.00

### Limits

An order is the lowest only among the collinear ones that were tried, and on the one state of the open shells that they started from. Any temperature is for classical spins with fitted couplings. For an open f shell that isn't half filled, those leave out the shell's large anisotropy, and the temperature is no prediction.

## Charges and bonding of TlPd2Cl5 in polymorph S17

It is one ordered structure, in space group P21.

Bader's analysis divides space at the surfaces across which the electron density has no gradient, so that each nucleus has a basin. The basins were found in the density of all electrons, rebuilt from the projector-augmented waves, with the weights of Yu and Trinkle in critic2. The smooth valence density was then added up in them, since a grid can't resolve the cusps at the nuclei.

The cell has 16 atoms, and these vectors in Å, which fix the axes x, y and z and all fractional coordinates: a₁ = (5.4920, 0.0000, -0.1026); a₂ = (0.0000, 8.1388, 0.0000); a₃ = (-1.3471, 0.0000, 8.8314). The density is that of r²SCAN+rVV10 in VASP at 600 eV, on a 4×3×3 mesh of k-points, and is tabulated on a grid of 80×120×128 points.

```
       N       E                     dE             d eps       ncg     rms          rms(c)
DAV:   1    -0.260402721773E+03   -0.26040E+03   -0.43204E+00  3938   0.243E+01    0.442E+00
DAV:   2    -0.260024720436E+03    0.37800E+00   -0.12653E+00  4824   0.175E+01    0.234E+00
DAV:   3    -0.260038125199E+03   -0.13405E-01   -0.16798E-01  4386   0.319E+00    0.156E+00
DAV:   4    -0.260042134050E+03   -0.40089E-02   -0.45614E-02  5552   0.212E+00    0.598E-01
DAV:   5    -0.260040053136E+03    0.20809E-02   -0.68526E-03  4362   0.107E+00    0.236E-01
DAV:   6    -0.260040049146E+03    0.39902E-05   -0.29041E-03  5128   0.306E-01    0.726E-02
DAV:   7    -0.260040069850E+03   -0.20705E-04   -0.19238E-04  4056   0.655E-02    0.347E-02
DAV:   8    -0.260040073351E+03   -0.35006E-05   -0.29553E-05  3408   0.569E-02
   1 F= -.26004007E+03 E0= -.26004007E+03  d E =-.604302E-76
```

This is critic2's table, with the atoms in order of atomic number. Volumes are in bohr³, each of 0.14818 Å³. The last column has the valence electrons in each basin, and the columns cp, ncp and mult, which label the sites, aren't used. Nor are Pop and Lap, the sums of the whole density and its Laplacian, which the cusps spoil.

```
* Integrated atomic properties
# Integrable properties 1 to 4
# Id   cp   ncp   Name  Z   mult     Volume            Pop             Lap          electrons
  1    1    1      Cl   17  --   1.72380699E+02  1.68566613E+01  1.48070176E-01  7.39336714E+00
  2    2    1      Cl   17  --   1.72380699E+02  1.68566613E+01  1.48070176E-01  7.39336714E+00
  3    3    2      Cl   17  --   1.92217937E+02  1.71622300E+01 -1.97434480E-01  7.50764496E+00
  4    4    3      Cl   17  --   1.82911511E+02  1.72508621E+01  1.62539152E-02  7.49743893E+00
  5    5    3      Cl   17  --   1.82911511E+02  1.72508621E+01  1.62539152E-02  7.49743893E+00
  6    6    2      Cl   17  --   1.92217937E+02  1.71622300E+01 -1.97434480E-01  7.50764496E+00
  7    7    4      Cl   17  --   1.69672039E+02  1.68310847E+01  1.12178196E-01  7.33800494E+00
  8    8    5      Cl   17  --   1.65368465E+02  1.74662814E+01  9.35448376E-02  7.37855146E+00
  9    9    4      Cl   17  --   1.69672039E+02  1.68310847E+01  1.12178196E-01  7.33800494E+00
  10   10   5      Cl   17  --   1.65368465E+02  1.74662814E+01  9.35448376E-02  7.37855146E+00
  11   11   6      Pd   46  --   1.16290937E+02  4.47336104E+01 -6.96398575E-02  1.73110672E+01
  12   12   6      Pd   46  --   1.16290937E+02  4.47336104E+01 -6.96398574E-02  1.73110672E+01
  13   13   7      Pd   46  --   1.19427377E+02  4.41477780E+01 -5.94011875E-02  1.73456898E+01
  14   14   7      Pd   46  --   1.19427377E+02  4.41477780E+01 -5.94011875E-02  1.73456898E+01
  15   15   8      Tl   81  --   2.09887049E+02  7.38972066E+01 -4.35715999E-02  1.42282368E+01
  16   16   8      Tl   81  --   2.09887049E+02  7.38972066E+01 -4.35715999E-02  1.42282368E+01
------------------------------------------------------------------------------------------------
  Sum                            2.65631203E+03  4.96691429E+02 -1.04199635E-11  1.72000002E+02
```

critic2 took 4.0 s, reading the grids included, with 16 threads (Intel(R) Xeon(R) Processor).

The basins hold 172.000 of the cell's 172 valence electrons, and fill 393.62 of its 393.62 Å³. An atom's charge is the valence count that the calculation gives it, less the electrons N in its basin. Its radius is that of a sphere of the basin's volume.

| Site | Atoms | Fractional position | Valence | N | Charge (e) | Volume (Å³) | Radius (Å) |
| --- | --- | --- | --- | --- | --- | --- | --- |
| Tl | 2 | 0.214 0.304 0.880 | 15 | 14.228 | +0.772 | 31.10 | 1.95 |
| Pd1 | 2 | 0.864 0.728 0.671 | 18 | 17.311 | +0.689 | 17.23 | 1.60 |
| Pd2 | 2 | 0.353 0.985 0.671 | 18 | 17.346 | +0.654 | 17.70 | 1.62 |
| Cl1 | 2 | 0.995 0.914 0.503 | 7 | 7.393 | -0.393 | 25.54 | 1.83 |
| Cl2 | 2 | 0.246 0.046 0.155 | 7 | 7.508 | -0.508 | 28.48 | 1.89 |
| Cl3 | 2 | 0.690 0.057 0.847 | 7 | 7.497 | -0.497 | 27.10 | 1.86 |
| Cl4 | 2 | 0.519 0.668 0.496 | 7 | 7.338 | -0.338 | 25.14 | 1.82 |
| Cl5 | 2 | 0.776 0.297 0.164 | 7 | 7.379 | -0.379 | 24.51 | 1.80 |

For an error bar the charges were found again in r²SCAN with lighter settings: 500 eV, a 2×2×2 mesh, a grid of 72×96×108 points and no rVV10.

```
* Integrated atomic properties
# Integrable properties 1 to 4
# Id   cp   ncp   Name  Z   mult     Volume            Pop             Lap          electrons
  1    1    1      Cl   17  --   1.72575310E+02  1.68316567E+01 -3.52004988E-01  7.39563833E+00
  2    2    1      Cl   17  --   1.72575310E+02  1.68316567E+01 -3.52004988E-01  7.39563833E+00
  3    3    2      Cl   17  --   1.92047410E+02  1.69392853E+01 -1.33561066E-01  7.50906139E+00
  4    4    3      Cl   17  --   1.83136979E+02  1.65961708E+01 -4.45290460E-02  7.50096362E+00
  5    5    3      Cl   17  --   1.83136979E+02  1.65961708E+01 -4.45290460E-02  7.50096362E+00
  6    6    2      Cl   17  --   1.92047410E+02  1.69392853E+01 -1.33561066E-01  7.50906139E+00
  7    7    4      Cl   17  --   1.69875933E+02  1.67279005E+01  5.48921874E-02  7.34051841E+00
  8    8    5      Cl   17  --   1.65699770E+02  1.67289574E+01  1.27689758E+00  7.38171157E+00
  9    9    4      Cl   17  --   1.69875933E+02  1.67279005E+01  5.48921874E-02  7.34051841E+00
  10   10   5      Cl   17  --   1.65699770E+02  1.67289574E+01  1.27689758E+00  7.38171157E+00
  11   11   6      Pd   46  --   1.15930619E+02  4.37257096E+01 -3.54837852E-01  1.73058772E+01
  12   12   6      Pd   46  --   1.15930619E+02  4.37257096E+01 -3.54837852E-01  1.73058772E+01
  13   13   7      Pd   46  --   1.19047849E+02  4.26625772E+01 -1.60525237E-01  1.73407525E+01
  14   14   7      Pd   46  --   1.19047849E+02  4.26625772E+01 -1.60525237E-01  1.73407525E+01
  15   15   8      Tl   81  --   2.09842144E+02  7.73467588E+01 -2.86331577E-01  1.42254749E+01
  16   16   8      Tl   81  --   2.09842144E+02  7.73467588E+01 -2.86331578E-01  1.42254749E+01
------------------------------------------------------------------------------------------------
  Sum                            2.65631203E+03  4.95118033E+02 -3.10629300E-12  1.71999996E+02
```

critic2 took 1.6 s, reading the grids included, with 16 threads (AMD EPYC).

Then they were found with those settings in the hybrid HSE06.

```
       N       E                     dE             d eps       ncg     rms          rms(c)
DAV:   1    -0.555804420776E+02   -0.55580E+02   -0.23549E+00  2012   0.132E+01    0.336E+00
DAV:   2    -0.556558622723E+02   -0.75420E-01   -0.50838E-01  2746   0.448E+00    0.268E+00
DAV:   3    -0.556568412021E+02   -0.97893E-03   -0.37785E-02  2376   0.106E+00    0.242E+00
DAV:   4    -0.556541769444E+02    0.26643E-02   -0.60773E-03  1926   0.694E-01    0.183E+00
DAV:   5    -0.556525070228E+02    0.16699E-02   -0.11625E-03  1030   0.416E-01    0.139E+00
DAV:   6    -0.556517381824E+02    0.76884E-03   -0.18103E-03  1258   0.259E-01    0.106E+00
DAV:   7    -0.556513889508E+02    0.34923E-03   -0.50450E-04   878   0.235E-01    0.794E-01
DAV:   8    -0.556512071563E+02    0.18179E-03   -0.50866E-04   828   0.218E-01    0.593E-01
DAV:   9    -0.556511282004E+02    0.78956E-04   -0.36279E-04   812   0.208E-01    0.444E-01
DAV:  10    -0.556510976740E+02    0.30526E-04   -0.31935E-04   794   0.174E-01    0.331E-01
DAV:  11    -0.556510925874E+02    0.50866E-05   -0.26241E-04   794   0.179E-01    0.247E-01
DAV:  12    -0.556510991517E+02   -0.65642E-05   -0.22600E-04   788   0.147E-01    0.182E-01
DAV:  13    -0.556511100461E+02   -0.10894E-04   -0.17936E-04   786   0.147E-01    0.135E-01
DAV:  14    -0.556511215637E+02   -0.11518E-04   -0.14738E-04   776   0.121E-01
   1 F= -.55651122E+02 E0= -.55651122E+02  d E =-.652840E-67
```

```
* Integrated atomic properties
# Integrable properties 1 to 4
# Id   cp   ncp   Name  Z   mult     Volume            Pop             Lap          electrons
  1    1    1      Cl   17  --   1.72851297E+02  1.68401391E+01 -3.60562593E-01  7.40421015E+00
  2    2    1      Cl   17  --   1.72851295E+02  1.68401389E+01 -3.60562005E-01  7.40421001E+00
  3    3    2      Cl   17  --   1.92475598E+02  1.69522382E+01 -1.51391492E-01  7.52203508E+00
  4    4    3      Cl   17  --   1.83578770E+02  1.66085226E+01 -5.93899988E-02  7.51328585E+00
  5    5    3      Cl   17  --   1.83578764E+02  1.66085224E+01 -5.93891344E-02  7.51328567E+00
  6    6    2      Cl   17  --   1.92475603E+02  1.69522383E+01 -1.51393171E-01  7.52203515E+00
  7    7    4      Cl   17  --   1.70096960E+02  1.67382744E+01  4.80779123E-02  7.35096925E+00
  8    8    5      Cl   17  --   1.65774387E+02  1.67353544E+01  1.35976656E+00  7.38795924E+00
  9    9    4      Cl   17  --   1.70096959E+02  1.67382744E+01  4.80776095E-02  7.35096927E+00
  10   10   5      Cl   17  --   1.65774393E+02  1.67353546E+01  1.35976570E+00  7.38795935E+00
  11   11   6      Pd   46  --   1.15575761E+02  4.37155635E+01 -3.24633292E-01  1.72952211E+01
  12   12   6      Pd   46  --   1.15575778E+02  4.37155647E+01 -3.24634693E-01  1.72952212E+01
  13   13   7      Pd   46  --   1.18631310E+02  4.26491086E+01 -1.76505874E-01  1.73271408E+01
  14   14   7      Pd   46  --   1.18631317E+02  4.26491090E+01 -1.76505657E-01  1.73271411E+01
  15   15   8      Tl   81  --   2.09171918E+02  7.73193456E+01 -3.35360797E-01  1.41991762E+01
  16   16   8      Tl   81  --   2.09171918E+02  7.73193454E+01 -3.35359071E-01  1.41991763E+01
------------------------------------------------------------------------------------------------
  Sum                            2.65631203E+03  4.95117094E+02 -7.97178989E-12  1.71999996E+02
```

The error bar is the root of the sum of the squares of the two changes in each element's mean. It covers the settings and the choice between these two functionals, and not the choice of how to divide space.

| Element | First run (e) | Lighter settings (e) | HSE06 (e) | ± |
| --- | --- | --- | --- | --- |
| Tl | +0.772 | +0.774 | +0.801 | 0.026 |
| Pd | +0.672 | +0.677 | +0.689 | 0.013 |
| Cl | -0.423 | -0.426 | -0.436 | 0.010 |

Hirshfeld's rule divides space otherwise. It shares the density at each point among the atoms in proportion to their free, neutral densities, and usually gives smaller charges. Here it was applied to the smooth valence density of the first run.

```
* Integrated atomic properties
# Integrable properties 1 to 4
# Id   cp   ncp   Name  Z   mult     Volume            Pop             Lap          electrons
  1    1    1      Cl   17  --   1.56384510E+02  1.66388049E+01 -6.09193504E-02  7.17735590E+00
  2    2    1      Cl   17  --   1.56384510E+02  1.66388049E+01 -6.09193504E-02  7.17735590E+00
  3    3    2      Cl   17  --   1.65128165E+02  1.68838668E+01 -4.12793255E-01  7.23030168E+00
  4    4    3      Cl   17  --   1.58748333E+02  1.69794391E+01 -4.03747029E-01  7.22714467E+00
  5    5    3      Cl   17  --   1.58748333E+02  1.69794391E+01 -4.03747029E-01  7.22714467E+00
  6    6    2      Cl   17  --   1.65128165E+02  1.68838668E+01 -4.12793255E-01  7.23030168E+00
  7    7    4      Cl   17  --   1.57895025E+02  1.66482159E+01  7.84079936E-02  7.15712146E+00
  8    8    5      Cl   17  --   1.49569362E+02  1.72344056E+01 -1.20119742E-01  7.14862854E+00
  9    9    4      Cl   17  --   1.57895025E+02  1.66482159E+01  7.84079936E-02  7.15712146E+00
  10   10   5      Cl   17  --   1.49569362E+02  1.72344056E+01 -1.20119742E-01  7.14862854E+00
  11   11   6      Pd   46  --   1.33754544E+02  4.50774934E+01 -2.24363842E-01  1.76513929E+01
  12   12   6      Pd   46  --   1.33754544E+02  4.50774934E+01 -2.24363842E-01  1.76513929E+01
  13   13   7      Pd   46  --   1.33658838E+02  4.44571597E+01 -3.05325521E-01  1.76512823E+01
  14   14   7      Pd   46  --   1.33658838E+02  4.44571597E+01 -3.05325521E-01  1.76512823E+01
  15   15   8      Tl   81  --   2.73017235E+02  7.44263291E+01  1.44886075E+00  1.47567737E+01
  16   16   8      Tl   81  --   2.73017235E+02  7.44263291E+01  1.44886075E+00  1.47567737E+01
------------------------------------------------------------------------------------------------
  Sum                            2.65631203E+03  4.96691429E+02 -2.15916174E-11  1.72000002E+02
```

critic2 took 11.3 s, reading the grids included, with 16 threads (Intel(R) Xeon(R) Processor).

| Element | Valence | Mean N | Hirshfeld charge (e) | Bader charge (e) |
| --- | --- | --- | --- | --- |
| Tl | 15 | 14.757 | +0.243 | +0.772 |
| Pd | 18 | 17.651 | +0.349 | +0.672 |
| Cl | 7 | 7.188 | -0.188 | -0.423 |

The nominal charges are oxidation states that were assumed with the composition, and not calculated, so they need not be this structure's. Against them the mean Bader charges are Tl +0.77 for +1 (77%), Pd +0.67 for +2 (34%) and Cl -0.42 for -1 (42%).

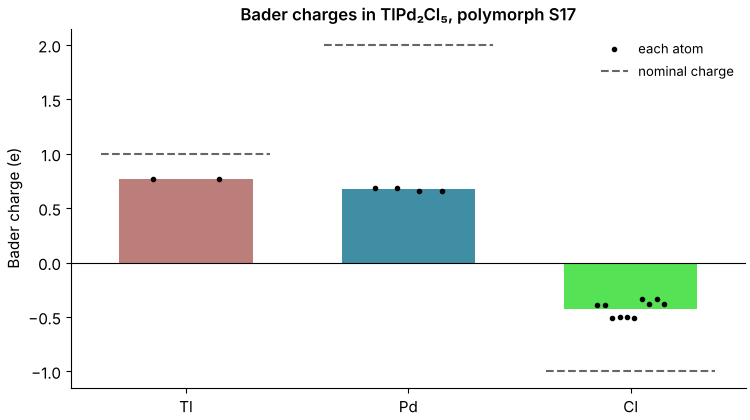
The Bader charge of each atom (dots) and each element's mean (bars), with the assumed nominal charges (dashed).

Neighbours are pairs with no third atom in the sphere that they span, and within 1.2 times either atom's nearest distance, with each distance scaled by the two covalent radii. A contact with under a fifth of the density of the densest one between the same elements is left out, as is one whose line dips twice. Along each pair's straight line the density of all electrons was interpolated, and its least value found. That lies close to the bond critical point of an unbent bond. It is low where closed shells touch, and higher where electrons are shared. Its place divides the distance into two radii.

| Pair | Distance (Å) | In the cell | Least density (e/Å³) | First radius (Å) | Second radius (Å) |
| --- | --- | --- | --- | --- | --- |
| Pd1–Cl4 | 2.292 | 2 | 0.627 | 1.10 | 1.19 |
| Pd2–Cl4 | 2.294 | 2 | 0.626 | 1.10 | 1.19 |
| Pd2–Cl3 | 2.295 | 2 | 0.628 | 1.10 | 1.19 |
| Pd1–Cl2 | 2.300 | 2 | 0.621 | 1.10 | 1.20 |
| Pd2–Cl5 | 2.327 | 2 | 0.580 | 1.12 | 1.21 |
| Pd1–Cl5 | 2.328 | 2 | 0.576 | 1.12 | 1.21 |
| Pd1–Cl1 | 2.333 | 2 | 0.571 | 1.12 | 1.21 |
| Pd2–Cl1 | 2.338 | 2 | 0.562 | 1.12 | 1.22 |
| Tl–Cl3 | 3.167 | 2 | 0.125 | 1.58 | 1.58 |
| Tl–Cl2 | 3.173 | 2 | 0.125 | 1.59 | 1.59 |
| Tl–Cl2 | 3.221 | 2 | 0.114 | 1.61 | 1.61 |
| Tl–Cl3 | 3.353 | 2 | 0.091 | 1.68 | 1.68 |
| Tl–Cl3 | 3.481 | 2 | 0.064 | 1.74 | 1.74 |
| Tl–Pd2 | 3.361 | 2 | 0.101 | 1.68 | 1.68 |

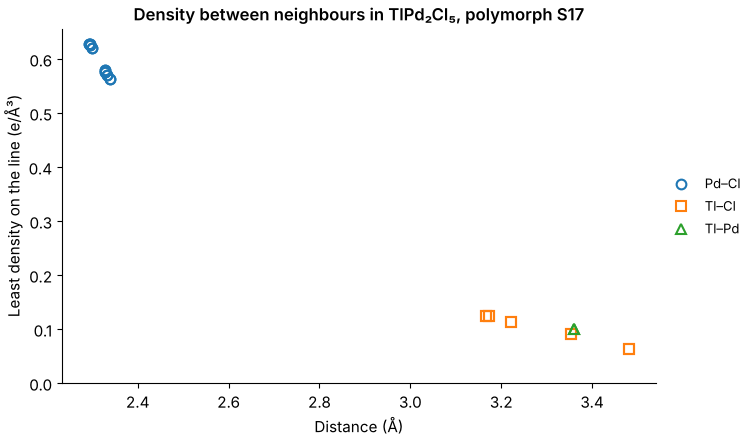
The least electron density on the straight line between each pair of neighbours, against their distance.

This is the density in e/Å³ along the densest contact of each pair of elements, against the share of the way from the first atom to the second.

| Share | Pd–Cl, 2.30 Å | Tl–Cl, 3.17 Å | Tl–Pd, 3.36 Å |
| --- | --- | --- | --- |
| 0.15 | 19 | 15.7 | 13.2 |
| 0.20 | 10.9 | 6.03 | 4.72 |
| 0.25 | 6 | 2.28 | 1.74 |
| 0.30 | 2.94 | 0.945 | 0.728 |
| 0.35 | 1.49 | 0.442 | 0.349 |
| 0.40 | 0.877 | 0.233 | 0.189 |
| 0.45 | 0.659 | 0.147 | 0.121 |
| 0.50 | 0.635 | 0.125 | 0.101 |
| 0.55 | 0.727 | 0.15 | 0.116 |
| 0.60 | 0.913 | 0.229 | 0.174 |
| 0.65 | 1.19 | 0.39 | 0.313 |
| 0.70 | 1.54 | 0.683 | 0.653 |
| 0.75 | 1.9 | 1.16 | 1.56 |
| 0.80 | 2.59 | 1.77 | 4.11 |
| 0.85 | 7.9 | 2.51 | 10.2 |

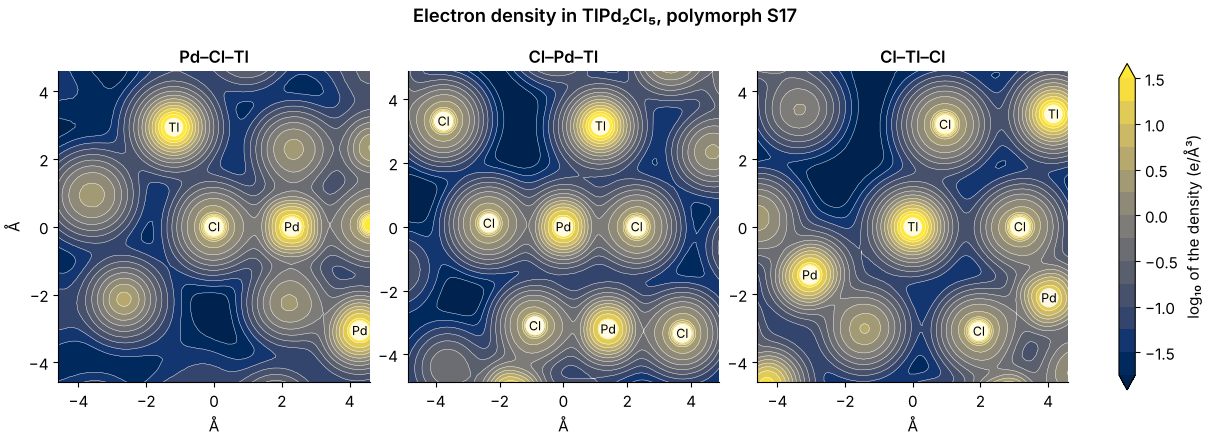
The density of all electrons in planes through Pd–Cl–Tl, Cl–Pd–Tl and Cl–Tl–Cl, with contours a quarter of a decade apart. Atoms within 0.35 Å of a plane are labelled.

The electron localisation function, ELF, is near 1 where electrons pair, 0.5 in a uniform gas, and near 0 between closed shells. It was found from the smooth valence orbitals on a grid of 36×50×54 points, so it is only qualitative near a nucleus, and means nothing inside the cores. These are its values along the same lines.

| Share | Pd–Cl | Tl–Cl | Tl–Pd |
| --- | --- | --- | --- |
| 0.25 | 0.52 | 0.26 | 0.32 |
| 0.30 | 0.39 | 0.38 | 0.42 |
| 0.35 | 0.24 | 0.36 | 0.38 |
| 0.40 | 0.16 | 0.23 | 0.27 |
| 0.45 | 0.19 | 0.12 | 0.14 |
| 0.50 | 0.36 | 0.09 | 0.09 |
| 0.55 | 0.62 | 0.22 | 0.12 |
| 0.60 | 0.78 | 0.57 | 0.20 |
| 0.65 | 0.83 | 0.80 | 0.28 |
| 0.70 | 0.83 | 0.88 | 0.37 |
| 0.75 | 0.77 | 0.90 | 0.49 |

| Pair | Mean ELF where the density is least |
| --- | --- |
| Pd–Cl | 0.26 |
| Tl–Cl | 0.07 |
| Tl–Pd | 0.09 |

Its maxima above 0.6 that lie over 0.45 Å from every nucleus mark bonding pairs, lone pairs, or the closed outer shell of an anion or a cation. One this close to a heavy atom can lie inside its core. In a void with almost no density the function is unreliable. Those over 0.5 Å beyond the nearest atom's covalent radius aren't listed. This is the highest beside each site.

| Nearest site | ELF | Fractional position | Distance (Å) | Next nearest | Its distance (Å) |
| --- | --- | --- | --- | --- | --- |
| Cl4 | 0.93 | 0.583 0.120 0.463 | 0.82 | Pd2 | 2.65 |
| Cl5 | 0.92 | 0.694 0.220 0.167 | 0.77 | Pd1 | 2.61 |
| Cl1 | 0.92 | 0.111 0.480 0.500 | 0.79 | Pd1 | 2.58 |
| Cl2 | 0.91 | 0.611 0.520 0.815 | 0.81 | Pd1 | 2.65 |
| Cl3 | 0.91 | 0.222 0.620 0.185 | 0.79 | Pd2 | 2.70 |
| Pd1 | 0.73 | 0.167 0.240 0.389 | 0.54 | Cl4 | 1.94 |
| Pd2 | 0.72 | 0.722 0.440 0.333 | 0.55 | Cl1 | 1.96 |

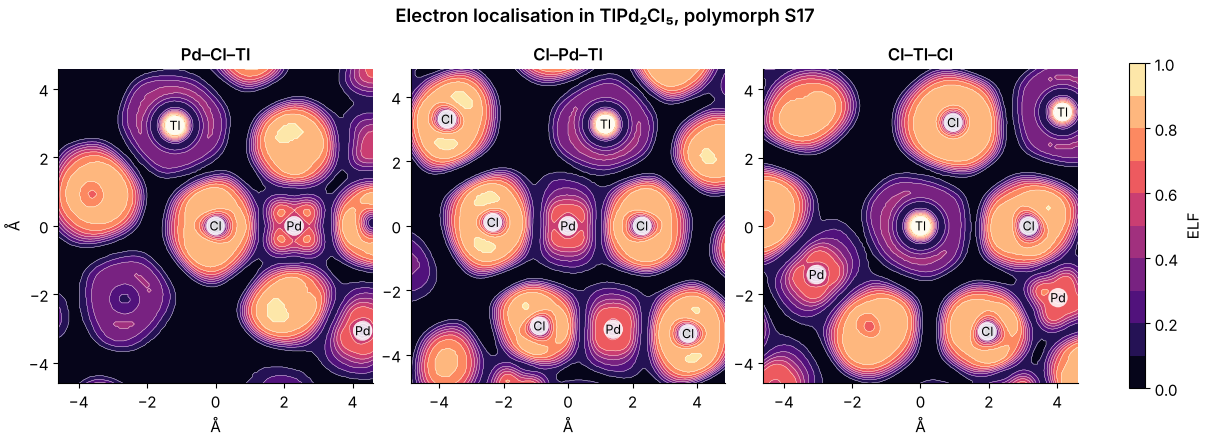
The electron localisation function of the valence electrons in planes through Pd–Cl–Tl, Cl–Pd–Tl and Cl–Tl–Cl. Atoms within 0.35 Å of a plane are labelled, and values inside their cores mean nothing. Any specks or ragged edges where the density is low are numerical noise.

VASP averages an electron's electrostatic energy in the smooth density over a small sphere round each nucleus. Between atoms of one element, a lower energy tends to bind the core electrons more tightly. It isn't a core level, which also feels exchange and correlation, and the true shape of the atom's own shells inside its sphere. So calculated core levels can split by more or less. These are VASP's values in eV, with the atoms in order of atomic number.

```
 average (electrostatic) potential at core
       1-151.7071       2-151.7071       3-150.7693       4-150.8873       5-150.8873
       6-150.7693       7-151.8143       8-151.7101       9-151.8143      10-151.7101
      11-100.2170      12-100.2170      13-100.3783      14-100.3783      15 -55.6791
      16 -55.6791
```

| Site | Energy at the core (eV) | Below the element's mean (eV) | Madelung potential of the Bader charges (V) | Of the nominal charges (V) |
| --- | --- | --- | --- | --- |
| Tl | -55.679 | 0.00 | -5.57 | -8.69 |
| Pd1 | -100.217 | -0.08 | -6.12 | -16.09 |
| Pd2 | -100.378 | +0.08 | -5.50 | -15.44 |
| Cl1 | -151.707 | +0.33 | +4.17 | +11.96 |
| Cl2 | -150.769 | -0.61 | +3.91 | +7.27 |
| Cl3 | -150.887 | -0.49 | +4.11 | +8.21 |
| Cl4 | -151.814 | +0.44 | +3.51 | +11.65 |
| Cl5 | -151.710 | +0.33 | +3.39 | +9.49 |

The Madelung potentials are Ewald sums over point charges at the other nuclei. A higher one binds electrons more tightly, but it leaves out the atom's own charge and the shapes of its neighbours, so it need not follow small shifts. Their energy, E = ½ Σ qV, is -1.27 eV per atom with the Bader charges and -7.52 with the nominal ones.

## Thermal expansion and heat capacity of polymorph S17

The phonons here are calculated in the learned interatomic potential that was used for the structure search.

A harmonic crystal doesn't expand. A real one does because its frequencies change with strain, so that straining it can lower the phonons' free energy at the cost of some elastic energy. Two routes are taken. The first expands to first order about the static structure, which gives every direction. The second finds the least of the free energy over several volumes, which also gives the bulk modulus against temperature, but it keeps the static shape of the cell at each volume. Neither includes the change of frequency that the phonons' own amplitudes bring.

### Polymorph S17

The structure (P2_1, 16 atoms) was taken from DFT and relaxed again in the learned potential, since phonons need a structure at rest in the forces that are used. Its volume went from 24.602 to 24.838 Å³ per atom, a change of 1.0%, and the furthest that an atom moved within the cell was 0.335 Å. The conventional cell is then a = 5.390, b = 8.398 and c = 8.857 Å, with α = 90.0°, β = 97.6° and γ = 90.0°.

The force constants come from moving each of the 16 atoms of the primitive cell by ±0.02 Å along three axes, in a supercell of 1664 atoms. On a mesh of 14×8×8 wave vectors, which avoids Γ, the frequencies reach 11.23 THz and average 5.06 THz. The lowest is 0.06 THz, so none is imaginary.

The mesh's modes are spread as follows, per atom of the crystal. Each mode is divided among the elements by their shares of its kinetic energy.

| Frequency (THz) | All | Cl | Pd | Tl |
| --- | --- | --- | --- | --- |
| 0.00 to 0.37 | 0.0155 | 0.0040 | 0.0042 | 0.0073 |
| 0.37 to 0.75 | 0.1632 | 0.0313 | 0.0252 | 0.1067 |
| 0.75 to 1.12 | 0.2130 | 0.0505 | 0.0436 | 0.1189 |
| 1.12 to 1.50 | 0.1914 | 0.0442 | 0.0462 | 0.1009 |
| 1.50 to 1.87 | 0.1581 | 0.0701 | 0.0611 | 0.0269 |
| 1.87 to 2.25 | 0.0466 | 0.0222 | 0.0235 | 0.0010 |
| 2.25 to 2.62 | 0.1696 | 0.1035 | 0.0606 | 0.0055 |
| 2.62 to 3.00 | 0.1676 | 0.1081 | 0.0558 | 0.0036 |
| 3.00 to 3.37 | 0.0663 | 0.0479 | 0.0181 | 0.0003 |
| 3.37 to 3.75 | 0.2273 | 0.1659 | 0.0595 | 0.0019 |
| 3.75 to 4.12 | 0.1493 | 0.1124 | 0.0362 | 0.0006 |
| 4.12 to 4.49 | 0.1098 | 0.0789 | 0.0305 | 0.0004 |
| 4.49 to 4.87 | 0.1645 | 0.1153 | 0.0486 | 0.0006 |
| 4.87 to 5.24 | 0.1236 | 0.0958 | 0.0275 | 0.0003 |
| 5.24 to 5.62 | 0.0343 | 0.0250 | 0.0093 | 0.0001 |
| 8.24 to 8.61 | 0.1098 | 0.1078 | 0.0020 | 0.0000 |
| 8.61 to 8.99 | 0.1702 | 0.1645 | 0.0057 | 0.0000 |
| 8.99 to 9.36 | 0.0950 | 0.0884 | 0.0066 | 0.0000 |
| 9.36 to 9.74 | 0.1250 | 0.1133 | 0.0117 | 0.0000 |
| 9.74 to 10.11 | 0.1236 | 0.0821 | 0.0415 | 0.0000 |
| 10.11 to 10.49 | 0.0805 | 0.0491 | 0.0314 | 0.0000 |
| 10.49 to 10.86 | 0.2108 | 0.1356 | 0.0752 | 0.0000 |
| 10.86 to 11.24 | 0.0851 | 0.0592 | 0.0259 | 0.0000 |

#### Heat capacity and entropy

With x = hν/kT, a mode adds k·x²eˣ/(eˣ − 1)² to the heat capacity, k[x/(eˣ − 1) − ln(1 − e⁻ˣ)] to the entropy, and hν/2 + kT ln(1 − e⁻ˣ) to the free energy. These are averaged over the mesh, and given per atom. The mean square frequency is 38.28 THz², which corresponds to a Debye temperature of (h/k)·√(5⟨ν²⟩/3) = 383 K.

| T (K) | Free energy (meV) | Energy (meV) | Entropy (k) | Cv (k) | Cv (J/(g K)) |
| --- | --- | --- | --- | --- | --- |
| 0 | 31.42 | 31.42 | 0.0000 | 0.0000 | 0.0000 |
| 30 | 30.89 | 32.27 | 0.5352 | 0.7423 | 0.0831 |
| 40 | 30.32 | 33.02 | 0.7823 | 0.9822 | 0.1099 |
| 50 | 29.54 | 33.96 | 1.0244 | 1.1898 | 0.1331 |
| 75 | 26.72 | 36.98 | 1.5880 | 1.5958 | 0.1786 |
| 100 | 22.74 | 40.76 | 2.0911 | 1.9037 | 0.2130 |
| 125 | 17.74 | 45.13 | 2.5426 | 2.1415 | 0.2396 |
| 150 | 11.82 | 49.95 | 2.9498 | 2.3215 | 0.2598 |
| 200 | −2.45 | 60.51 | 3.6532 | 2.5580 | 0.2862 |
| 250 | −19.49 | 71.85 | 4.2400 | 2.6949 | 0.3015 |
| 300 | −38.87 | 83.66 | 4.7394 | 2.7787 | 0.3109 |
| 350 | −60.24 | 95.75 | 5.1720 | 2.8329 | 0.3170 |
| 400 | −83.36 | 108.04 | 5.5529 | 2.8696 | 0.3211 |
| 450 | −108.03 | 120.47 | 5.8925 | 2.8956 | 0.3240 |
| 500 | −134.09 | 132.99 | 6.1986 | 2.9146 | 0.3261 |
| 600 | −189.87 | 158.22 | 6.7324 | 2.9398 | 0.3289 |
| 700 | −249.89 | 183.63 | 7.1868 | 2.9553 | 0.3307 |
| 800 | −313.56 | 209.14 | 7.5822 | 2.9655 | 0.3318 |
| 900 | −380.44 | 234.73 | 7.9319 | 2.9726 | 0.3326 |
| 1000 | −450.16 | 260.37 | 8.2453 | 2.9776 | 0.3332 |

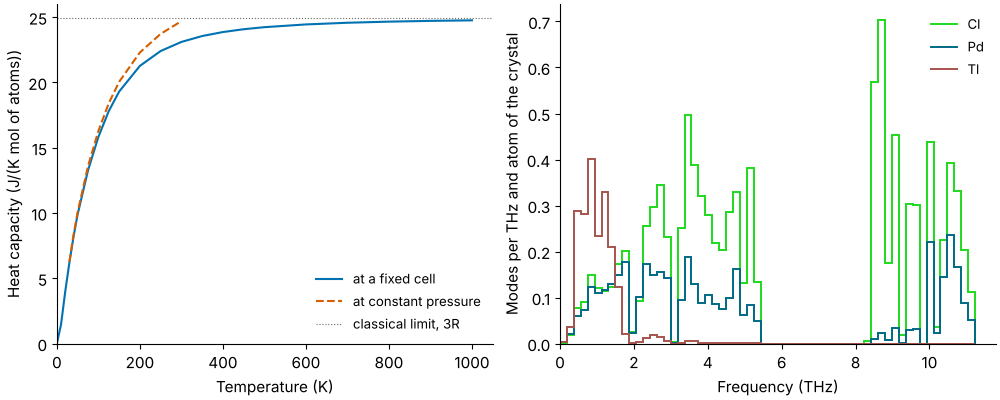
The lattice's heat capacity in S17 (left), and the density of the phonons from which it comes, divided among the elements by their shares of each mode's kinetic energy (right). The curve at constant pressure ends before the strain from warming passes 1.7% in the mean or 3% in one direction.

#### Stiffness

The cell was strained by ±0.6% in each of the six Voigt directions, with shears as engineering strains, and its atoms were relaxed each time. x, y and z are the Cartesian axes in which the conventional cell's unit vectors are a = (1.000, 0.000, 0.000), b = (0.000, 1.000, 0.000), c = (−0.132, 0.000, 0.991). Stresses are in GPa, and positive in tension.

| Strain | xx | yy | zz | yz | xz | xy | Energy (meV/atom) | Largest shift (Å) |
| --- | --- | --- | --- | --- | --- | --- | --- | --- |
| +xx | 0.105 | 0.088 | 0.044 | 0.000 | −0.009 | 0.000 | 0.051 | 0.048 |
| −xx | −0.110 | −0.092 | −0.039 | 0.000 | 0.012 | 0.000 | 0.052 | 0.034 |
| +yy | 0.091 | 0.110 | 0.076 | 0.000 | −0.015 | 0.000 | 0.052 | 0.024 |
| −yy | −0.090 | −0.117 | −0.081 | 0.000 | 0.019 | 0.000 | 0.056 | 0.015 |
| +zz | 0.042 | 0.072 | 0.141 | 0.000 | 0.011 | 0.000 | 0.069 | 0.024 |
| −zz | −0.047 | −0.088 | −0.170 | 0.000 | −0.012 | 0.000 | 0.078 | 0.023 |
| +yz | −0.001 | −0.001 | −0.002 | 0.053 | 0.001 | −0.023 | 0.025 | 0.010 |
| −yz | −0.001 | −0.001 | −0.002 | −0.053 | 0.001 | 0.022 | 0.025 | 0.010 |
| +xz | −0.011 | −0.019 | 0.009 | 0.000 | 0.029 | 0.000 | 0.014 | 0.015 |
| −xz | 0.009 | 0.013 | −0.015 | 0.000 | −0.027 | 0.000 | 0.013 | 0.012 |
| +xy | −0.002 | −0.004 | 0.001 | −0.023 | 0.002 | 0.078 | 0.037 | 0.020 |
| −xy | −0.002 | −0.004 | 0.001 | 0.023 | 0.002 | −0.078 | 0.037 | 0.020 |

Each column of the stiffness is the difference between two such stresses over 0.012. So C₁₁ = (0.105 − (−0.110))/0.012 = 18.0 GPa. Making the matrix symmetric and giving it the relaxed structure's symmetry changes no entry by more than 0.3 GPa.

| C (GPa) | xx | yy | zz | yz | xz | xy |
| --- | --- | --- | --- | --- | --- | --- |
| xx | 18.0 | 15.1 | 7.2 | 0.0 | −1.7 | 0.0 |
| yy | 15.1 | 18.9 | 13.2 | 0.0 | −2.8 | 0.0 |
| zz | 7.2 | 13.2 | 25.9 | 0.0 | 1.9 | 0.0 |
| yz | 0.0 | 0.0 | 0.0 | 8.9 | 0.0 | −3.8 |
| xz | −1.7 | −2.8 | 1.9 | 0.0 | 4.7 | 0.0 |
| xy | 0.0 | 0.0 | 0.0 | −3.8 | 0.0 | 13.1 |

Its least eigenvalue is 1.5 GPa, so it resists every strain. Its inverse is the compliance S, and one over the sum of S's upper left nine entries is the static bulk modulus under even pressure, 14.0 GPa.

#### Grüneisen parameters

The force constants were calculated again in each of the twelve strained cells. A mode with eigenvector e and angular frequency ω then has γᵢ = −⟨e|∂D/∂εᵢ|e⟩/(2ω²) = −∂ln ω/∂εᵢ, where D is the dynamical matrix, and its volume parameter is the mean of γ along x, y and z. The optical modes at Γ are these. Each tensor is given the relaxed structure's symmetry, since a supercell can have less. Modes within 0.005 THz share their mean. No separate long-range electric term is added to the phonons, so the splitting of longitudinal from transverse optical modes is missing at Γ and rough near it.

| Mode | THz | Mostly | γ xx | γ yy | γ zz | γ volume |
| --- | --- | --- | --- | --- | --- | --- |
| 4 | 0.37 | Tl 67% | 19.85 | 18.52 | −9.04 | 9.78 |
| 5 | 0.68 | Tl 65% | 6.89 | 9.23 | −5.82 | 3.43 |
| 6 | 0.93 | Tl 63% | 5.34 | 4.69 | 3.42 | 4.48 |
| 7 | 0.98 | Tl 92% | 4.41 | 8.44 | 3.46 | 5.44 |
| 8 | 1.32 | Tl 85% | 1.34 | 1.43 | 2.45 | 1.74 |
| 9 | 1.34 | Cl 47% | −0.44 | 0.74 | 2.64 | 0.98 |
| 10 | 1.38 | Tl 65% | 3.49 | 7.41 | 3.83 | 4.91 |
| 11 | 1.68 | Cl 53% | 2.90 | 2.62 | 2.08 | 2.53 |
| 12 | 1.97 | Cl 52% | 1.86 | 2.75 | 3.10 | 2.57 |
| 13 | 2.31 | Pd 56% | 0.58 | 0.99 | 0.82 | 0.80 |
| 14 | 2.45 | Cl 65% | 2.00 | 0.64 | 0.09 | 0.91 |
| 15 | 2.49 | Cl 70% | 3.48 | 1.96 | 1.13 | 2.19 |
| 16 | 2.50 | Cl 60% | 0.64 | 0.36 | 0.67 | 0.56 |
| 17 | 2.85 | Pd 52% | 0.75 | 0.50 | 0.62 | 0.62 |
| 18 | 2.94 | Cl 68% | 0.06 | 0.51 | −0.46 | 0.04 |
| 19 | 3.34 | Cl 76% | 1.10 | 0.74 | 0.36 | 0.73 |
| 20 | 3.38 | Cl 77% | 1.76 | 1.05 | 0.42 | 1.07 |
| 21 | 3.53 | Cl 78% | 1.87 | 1.33 | 0.62 | 1.28 |
| 22 | 3.72 | Cl 67% | 0.36 | 0.32 | 0.57 | 0.42 |
| 23 | 3.79 | Cl 82% | 0.58 | 0.38 | 0.00 | 0.32 |
| 24 | 3.97 | Cl 88% | 1.38 | 0.84 | 0.78 | 1.00 |
| 25 | 4.07 | Cl 72% | 0.78 | 0.43 | 0.20 | 0.47 |
| 26 | 4.08 | Cl 59% | 0.51 | 0.24 | 0.04 | 0.27 |
| 27 | 4.37 | Cl 74% | 0.80 | 0.33 | 0.35 | 0.50 |
| 28 | 4.37 | Cl 68% | 0.80 | 0.33 | 0.35 | 0.50 |
| 29 | 4.73 | Cl 69% | 0.16 | 0.10 | 0.78 | 0.35 |
| 30 | 4.89 | Cl 64% | −0.16 | 0.00 | −0.02 | −0.06 |
| 31 | 5.08 | Cl 88% | 0.18 | 0.31 | 0.47 | 0.32 |
| 32 | 5.32 | Cl 71% | −0.08 | 0.18 | 0.46 | 0.19 |
| 33 | 8.48 | Cl 98% | 0.22 | 0.30 | 0.29 | 0.27 |
| 34 | 8.61 | Cl 99% | 0.28 | 0.34 | 0.32 | 0.31 |
| 35 | 8.67 | Cl 97% | 0.38 | 0.43 | 0.05 | 0.29 |
| 36 | 8.76 | Cl 97% | 0.35 | 0.40 | 0.48 | 0.41 |
| 37 | 8.98 | Cl 94% | 0.30 | 0.45 | 0.39 | 0.38 |
| 38 | 9.19 | Cl 93% | 0.57 | 0.59 | 0.31 | 0.49 |
| 39 | 9.38 | Cl 93% | 0.29 | 0.49 | 0.22 | 0.33 |
| 40 | 9.67 | Cl 91% | 0.05 | 0.15 | 0.03 | 0.08 |
| 41 | 9.95 | Cl 70% | −0.07 | 0.09 | 0.28 | 0.10 |
| 42 | 10.06 | Cl 60% | 0.24 | 0.35 | 0.35 | 0.31 |
| 43 | 10.24 | Cl 61% | 0.18 | 0.19 | 0.45 | 0.27 |
| 44 | 10.53 | Cl 62% | 0.05 | 0.18 | 0.38 | 0.21 |
| 45 | 10.56 | Cl 59% | 0.16 | 0.16 | 0.26 | 0.19 |
| 46 | 10.71 | Cl 72% | 0.30 | 0.13 | 0.22 | 0.22 |
| 47 | 10.79 | Cl 64% | 0.07 | 0.23 | 0.35 | 0.22 |
| 48 | 11.07 | Cl 71% | 0.30 | 0.17 | 0.17 | 0.21 |

Over the whole mesh, with the branches numbered by frequency at each wave vector:

| Branch | Range (THz) | Mean γ | Its standard deviation | Heat capacity at 300 K (k) | Mostly |
| --- | --- | --- | --- | --- | --- |
| 1 | 0.06 to 0.62 | 4.61 | 1.53 | 0.991 | Tl 67% |
| 2 | 0.16 to 0.79 | 4.11 | 1.52 | 0.999 | Tl 68% |
| 3 | 0.25 to 0.87 | 3.23 | 1.00 | 0.999 | Tl 60% |
| 4 | 0.41 to 0.92 | 3.35 | 0.98 | 0.999 | Tl 63% |
| 5 | 0.68 to 1.02 | 3.21 | 0.74 | 0.998 | Tl 50% |
| 6 | 0.86 to 1.09 | 2.85 | 0.96 | 0.998 | Tl 50% |
| 7 | 0.98 to 1.30 | 2.42 | 0.67 | 0.997 | Tl 59% |
| 8 | 1.12 to 1.34 | 2.38 | 0.52 | 0.997 | Tl 59% |
| 9 | 1.32 to 1.52 | 2.74 | 0.43 | 0.996 | Tl 46% |
| 10 | 1.40 to 1.65 | 1.98 | 0.58 | 0.995 | Tl 37% |
| 11 | 1.51 to 1.82 | 1.81 | 0.59 | 0.994 | Cl 45% |
| 12 | 1.61 to 1.96 | 1.71 | 0.60 | 0.993 | Cl 50% |
| 13 | 2.05 to 2.32 | 0.72 | 0.41 | 0.990 | Cl 52% |
| 14 | 2.21 to 2.48 | 0.69 | 0.44 | 0.988 | Cl 57% |
| 15 | 2.46 to 2.66 | 1.51 | 0.55 | 0.986 | Cl 63% |
| 16 | 2.53 to 2.73 | 1.44 | 0.53 | 0.985 | Cl 64% |
| 17 | 2.70 to 2.87 | 1.21 | 0.50 | 0.984 | Cl 71% |
| 18 | 2.77 to 2.98 | 0.96 | 0.54 | 0.982 | Cl 61% |
| 19 | 3.17 to 3.45 | 0.80 | 0.18 | 0.977 | Cl 71% |
| 20 | 3.24 to 3.52 | 0.79 | 0.20 | 0.976 | Cl 73% |
| 21 | 3.39 to 3.64 | 0.50 | 0.27 | 0.974 | Cl 72% |
| 22 | 3.45 to 3.76 | 0.41 | 0.17 | 0.973 | Cl 72% |
| 23 | 3.61 to 3.86 | 0.65 | 0.19 | 0.971 | Cl 76% |
| 24 | 3.64 to 3.96 | 0.71 | 0.16 | 0.970 | Cl 80% |
| 25 | 3.97 to 4.24 | 0.71 | 0.12 | 0.965 | Cl 72% |
| 26 | 4.04 to 4.26 | 0.63 | 0.11 | 0.964 | Cl 71% |
| 27 | 4.32 to 4.65 | 0.50 | 0.09 | 0.958 | Cl 73% |
| 28 | 4.39 to 4.68 | 0.47 | 0.09 | 0.957 | Cl 74% |
| 29 | 4.71 to 4.87 | 0.33 | 0.09 | 0.953 | Cl 68% |
| 30 | 4.78 to 4.97 | 0.02 | 0.06 | 0.951 | Cl 66% |
| 31 | 5.03 to 5.18 | 0.17 | 0.07 | 0.946 | Cl 84% |
| 32 | 5.16 to 5.35 | 0.18 | 0.03 | 0.943 | Cl 74% |
| 33 | 8.41 to 8.54 | 0.24 | 0.02 | 0.860 | Cl 98% |
| 34 | 8.53 to 8.67 | 0.30 | 0.01 | 0.856 | Cl 98% |
| 35 | 8.67 to 8.76 | 0.33 | 0.03 | 0.853 | Cl 97% |
| 36 | 8.69 to 8.81 | 0.36 | 0.03 | 0.851 | Cl 97% |
| 37 | 8.94 to 9.06 | 0.40 | 0.02 | 0.844 | Cl 95% |
| 38 | 9.04 to 9.19 | 0.44 | 0.02 | 0.841 | Cl 92% |
| 39 | 9.38 to 9.53 | 0.33 | 0.04 | 0.829 | Cl 91% |
| 40 | 9.55 to 9.69 | 0.16 | 0.05 | 0.824 | Cl 90% |
| 41 | 9.95 to 10.06 | 0.18 | 0.02 | 0.811 | Cl 67% |
| 42 | 9.99 to 10.12 | 0.23 | 0.03 | 0.809 | Cl 66% |
| 43 | 10.24 to 10.47 | 0.25 | 0.02 | 0.799 | Cl 61% |
| 44 | 10.43 to 10.58 | 0.20 | 0.03 | 0.795 | Cl 61% |
| 45 | 10.57 to 10.68 | 0.21 | 0.02 | 0.790 | Cl 63% |
| 46 | 10.65 to 10.74 | 0.20 | 0.02 | 0.788 | Cl 65% |
| 47 | 10.76 to 10.99 | 0.24 | 0.01 | 0.783 | Cl 70% |
| 48 | 10.94 to 11.23 | 0.21 | 0.01 | 0.776 | Cl 69% |

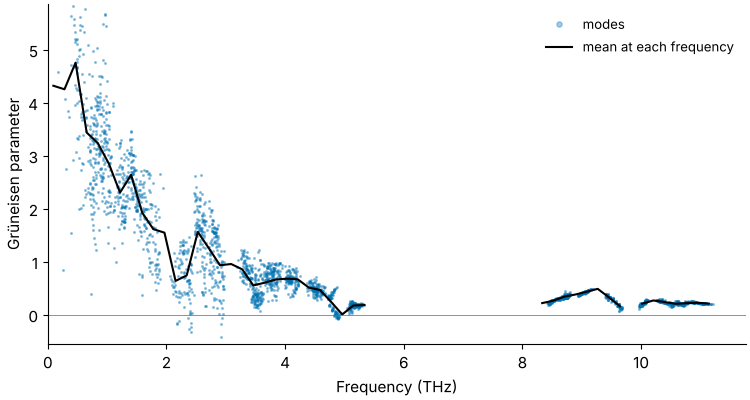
The volume Grüneisen parameters of 2,500 modes of S17 picked at random from the mesh, of which 11 lie outside the plot. A positive one softens as the crystal swells. Modes with a negative one hold 1.1% of the heat capacity at 300 K.

#### Expansion to first order

Warming at a fixed cell builds up a thermal pressure, positive in compression, whose slope with temperature is Σ c·γᵢ/V over the modes, where c is a mode's heat capacity. Letting the cell yield turns that into α = S·Σ c·γ/V. At 300 K, Cv = 2.7787 k per atom and V = 24.838 Å³ per atom, so Cv/V = 1.5446 MPa/K.

| Direction | γ, weighted by heat capacity | Thermal pressure's slope (MPa/K) | α (10⁻⁶/K) |
| --- | --- | --- | --- |
| xx | 1.310 | 2.023 | 50.66 |
| yy | 1.475 | 2.278 | 54.35 |
| zz | 0.651 | 1.006 | 7.39 |
| yz | 0.000 | 0.000 | 0.00 |
| xz | −0.566 | −0.875 | −138.43 |
| xy | 0.000 | 0.000 | 0.00 |

The first three add up to a volume coefficient of 112.4×10⁻⁶/K, and the shears are engineering strains. The tensor's principal values are −43.5, 54.4, 101.5×10⁻⁶/K. Zero-point motion alone swells the static cell by 0.67% in volume. The heat capacity at constant pressure adds T·V·α·C·α, which is 0.1915 k per atom at 300 K.

| T (K) | γ = αBV/Cv | α along a (10⁻⁶/K) | along b | along c | α volume | Volume over the static one (%) | Cp (J/(K mol of atoms)) |
| --- | --- | --- | --- | --- | --- | --- | --- |
| 30 | 2.091 | 6.37 | 66.41 | 2.27 | 61.74 | 0.770 | 6.248 |
| 40 | 1.865 | 14.84 | 66.17 | 6.74 | 72.82 | 0.838 | 8.292 |
| 50 | 1.706 | 22.45 | 63.74 | 10.54 | 80.73 | 0.915 | 10.072 |
| 75 | 1.460 | 34.85 | 58.53 | 16.70 | 92.65 | 1.133 | 13.585 |
| 100 | 1.311 | 41.14 | 56.10 | 20.02 | 99.22 | 1.374 | 16.287 |
| 125 | 1.214 | 44.59 | 55.10 | 22.02 | 103.36 | 1.628 | 18.407 |
| 150 | 1.150 | 46.66 | 54.68 | 23.32 | 106.14 | 1.890 | 20.046 |
| 200 | 1.077 | 48.90 | 54.41 | 24.87 | 109.50 | 2.430 | 22.298 |
| 250 | 1.039 | 50.02 | 54.36 | 25.71 | 111.32 | 2.982 | 23.719 |
| 300 | 1.017 | 50.66 | 54.35 | 26.21 | 112.40 | 3.542 | 24.696 |

Under 30 K the mesh is too coarse for the few modes that count. By 350 K the strain from warming has passed 1.7% in the mean or 3% in one direction, and a theory of first order gives no value.

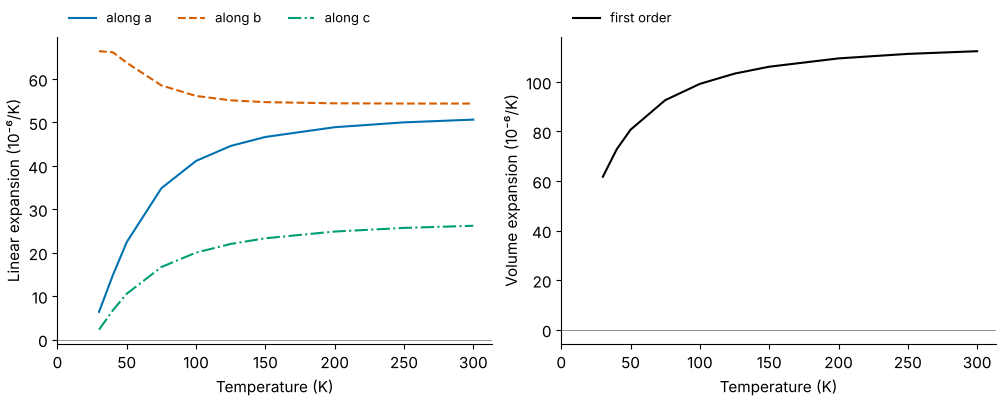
The coefficients of thermal expansion of S17, along the conventional cell's axes to first order (left) and of its volume (right). The first-order curves end before the strain from warming passes 1.7% in the mean or 3% in one direction.

#### The quasi-harmonic approximation over volume

At each of these volumes the cell's shape and the atoms were relaxed in the static potential, and the phonons were calculated again. Energies are in meV per atom, the static one being measured from the static minimum.

| Change (%) | Volume (Å³/atom) | Static energy | Static pressure (GPa) | Lowest mode (THz) | Mean (THz) | Phonons' free energy at 0 K | 300 K | 600 K | 900 K | In the fit |
| --- | --- | --- | --- | --- | --- | --- | --- | --- | --- | --- |
| −3.5 | 23.969 | 1.57 | 0.622 | 0.07 | 5.162 | 32.02 | −35.88 | −184.03 | −371.72 | no |
| −2.0 | 24.341 | 0.48 | 0.324 | 0.07 | 5.114 | 31.72 | −37.49 | −187.18 | −376.42 | no |
| −1.0 | 24.590 | 0.11 | 0.150 | 0.05 | 5.090 | 31.57 | −38.07 | −188.31 | −378.10 | no |
| 0.0 | 24.838 | 0.00 | 0.000 | 0.05 | 5.064 | 31.41 | −38.87 | −189.87 | −380.44 | no |
| 1.0 | 25.086 | 0.11 | −0.136 | 0.58i | 5.031 | 31.22 | −39.72 | −191.23 | −382.20 | no |
| 2.0 | 25.335 | 0.41 | −0.257 | 0.06 | 5.018 | 31.13 | −40.24 | −192.58 | −384.49 | no |
| 3.5 | 25.707 | 1.22 | −0.439 | 0.06 | 4.993 | 30.97 | −40.66 | −193.37 | −385.67 | no |
| 5.0 | 26.080 | 2.44 | −0.605 | 0.07 | 4.962 | 30.78 | −41.58 | −195.17 | −388.36 | no |
| 7.0 | 26.577 | 4.63 | −0.800 | 0.06 | 4.920 | 30.52 | −42.93 | −197.83 | −392.33 | no |
| 9.5 | 27.198 | 8.14 | −1.002 | 0.06 | 4.876 | 30.25 | −44.53 | −200.98 | −397.04 | no |

Modes that are imaginary or under 0.1 THz are left out of the sums, and take their entropy with them. So the fit uses the longest run of volumes round the static one in which a real lowest mode keeps a third of its frequency, the share that is left out changes by under 0.05%, the cell relaxed, and the results lie on smooth curves.

Fewer than five volumes remain, or the least free energy lies outside them even at 0 K, so this route gives no value.

#### Error bars

The first-order calculation was repeated with a supercell of 736 atoms, a mesh of 10×6×6 and strains of ±1.0%. Its lowest mode is 0.08 THz. At 300 K the two runs give the following.

| Run | α along a (10⁻⁶/K) | along b | along c | α volume | γ = αBV/Cv | Static B (GPa) | Cp (J/(K mol of atoms)) | Entropy (J/(K mol of atoms)) |
| --- | --- | --- | --- | --- | --- | --- | --- | --- |
| Main | 50.66 | 54.35 | 26.21 | 112.40 | 1.02 | 13.98 | 24.70 | 39.41 |
| Repeated | 55.22 | 61.87 | −6.00 | 107.01 | 0.99 | 14.23 | 24.13 | 39.42 |

| Value | Source | Arithmetic | Change |
| --- | --- | --- | --- |
| Volume expansion, first order (10⁻⁶/K) | supercell, mesh and strain | 107.01 − 112.40 | −5.39 |
| Grüneisen parameter, αBV/Cv | supercell, mesh and strain | 0.99 − 1.02 | −0.03 |
| Cp (J/(K mol of atoms)) | supercell, mesh and strain | 24.13 − 24.70 | −0.57 |
| Cp (J/(K mol of atoms)) | the expansion's bar | 2 × 5.39/199.38 × 1.59, which is Cp − Cv; 199.38 is the sum of the principal expansions without their signs | 0.09 |
| Vibrational entropy (J/(K mol of atoms)) | supercell, mesh and strain | 39.42 − 39.41 | 0.01 |
| Static bulk modulus (GPa) | supercell, mesh and strain | 14.23 − 13.98 | 0.25 |

A value's bar is the root of the sum of the squares of its changes, and at least one in the last place that is printed.

### The polymorph's values

| At 300 K | Value | Error bar | The bar covers |
| --- | --- | --- | --- |
| Volume expansion, first order (10⁻⁶/K) | 112.4 | ±5.4 | supercell, mesh and strain |
| Grüneisen parameter, αBV/Cv | 1.02 | ±0.03 | supercell, mesh and strain |
| Cp (J/(K mol of atoms)) | 24.70 | ±0.58 | supercell, mesh and strain; the expansion's bar |
| Vibrational entropy (J/(K mol of atoms)) | 39.41 | ±0.01 | supercell, mesh and strain |
| Static bulk modulus (GPa) | 14.0 | ±0.2 | supercell, mesh and strain |
| Cp (J/(g K)) | 0.332 | ±0.008 | supercell, mesh and strain; the expansion's bar |
| Debye temperature of the hot limit, from the mean square frequency (K) | 383 | not calculated | nothing |

The linear expansion of S17 at 300 K, to first order and in 10⁻⁶/K, is:

| Run | Along a | Along b | Along c | Least principal value | Middle | Greatest |
| --- | --- | --- | --- | --- | --- | --- |
| Main | 50.7 | 54.4 | 26.2 | −43.5 | 54.4 | 101.5 |
| Repeated with other settings | 55.2 | 61.9 | −6.0 | −12.0 | 57.1 | 61.9 |

As a test, six supercells were drawn from the harmonic phonons' own distribution of displacements, with zero-point motion. This is the rms force that the harmonic constants miss in them, as a share of the whole, at the first of 100, 300 and 600 K where it passes 40%. The test's supercell is smaller than the phonons', and has harmonic constants of its own. A large share need not shift an element's mean frequency much.

| T (K) | All atoms of S17 | Cl | Pd | Tl |
| --- | --- | --- | --- | --- |
| 300 | 29% | 30% | 24% | 57% |

No bar covers anharmonicity beyond the quasi-harmonic level or the functional's error. For S17 the route over volume gave too little to compare with, so the expansion's bar lacks the two theories' difference, which may be its largest part. For these phonons DFT's structure of S17 was relaxed afresh in the learned potential, which changed it by 1.0% in volume and up to 0.34 Å in an atom's place. The phonons are those of the result, which can differ from the search's structure too. For Tl in S17 57% of the rms force isn't harmonic at 300 K, so that element's motion is rough from there. No separate long-range electric term is added to the phonons, so the splitting of longitudinal from transverse optical modes is missing at Γ and rough near it. Values above room temperature assume that the phase survives.



## Inelastic neutron scattering of polymorph S17

The phonons here are calculated in the learned interatomic potential that was used for the structure search.

A neutron that creates a phonon loses that phonon's energy, so the scattering at each momentum transfer Q maps the spectrum. For one mode of angular frequency ω and eigenvector e, the strength is |Σ b·exp(−Q·U·Q/2)·(Q·e)/√m|²·(n + 1)·ħ/(2ω). Σ runs over the primitive cell's N atoms, b is the natural element's coherent scattering length in pymatgen's table, U the atom's mean square displacement, m its mass and n the mode's occupation. The dynamical matrix is taken at Q with the atoms' positions in its phases, so e already holds the phase factor through which the atoms interfere. S(Q, E) is the sum of the strengths in an energy bin, averaged over the directions of Q, and divided by N and by the bin's width. Modes under 0.1 THz are left out.

### Polymorph S17

The phonons are the learned potential's, from a supercell of 1664 atoms. In each of 40 shells of Q, 0.25 1/Å thick, 100 vectors were drawn at random. The table gives S(Q, E) in thousandths of fm² per meV and atom, averaged over ranges of Q in 1/Å. Empty rows are skipped. Below the optical modes the scattering comes from few of the vectors, and is the least sure. Warming fills the low modes, but its thermal factor also weakens every one-phonon line, so the warm spectrum can lie under the cold one at high energies.

| Energy (meV) | 20 K, Q 0 to 2 | 20 K, Q 2 to 4 | 20 K, Q 4 to 6 | 20 K, Q 6 to 8 | 20 K, Q 8 to 10 | 300 K, Q 2 to 10 |
| --- | --- | --- | --- | --- | --- | --- |
| 0.0 to 1.2 | 4.1 | 93.1 | 205.2 | 246.4 | 1024.8 | 1036.1 |
| 1.2 to 2.4 | 21.6 | 325.5 | 759.8 | 1422.0 | 2138.4 | 2330.3 |
| 2.4 to 3.6 | 24.9 | 275.9 | 630.5 | 1186.6 | 1586.5 | 1570.6 |
| 3.6 to 4.8 | 16.5 | 183.0 | 419.8 | 796.2 | 1087.3 | 955.0 |
| 4.8 to 6.0 | 14.6 | 141.5 | 329.8 | 608.9 | 864.6 | 610.4 |
| 6.0 to 7.2 | 21.0 | 126.7 | 304.7 | 552.1 | 836.7 | 477.2 |
| 7.2 to 8.5 | 9.6 | 50.7 | 127.0 | 228.8 | 293.3 | 182.8 |
| 8.5 to 9.7 | 9.2 | 73.0 | 162.6 | 312.0 | 435.7 | 216.5 |
| 9.7 to 10.9 | 16.2 | 110.7 | 271.9 | 465.5 | 651.9 | 287.5 |
| 10.9 to 12.1 | 17.5 | 122.2 | 295.6 | 487.9 | 698.2 | 282.0 |
| 12.1 to 13.3 | 1.8 | 13.3 | 30.6 | 60.7 | 91.1 | 32.2 |
| 13.3 to 14.5 | 15.1 | 122.3 | 280.0 | 474.8 | 694.8 | 238.4 |
| 14.5 to 15.7 | 16.0 | 117.2 | 291.8 | 467.4 | 640.5 | 220.2 |
| 15.7 to 16.9 | 8.6 | 68.4 | 166.2 | 271.4 | 411.6 | 118.9 |
| 16.9 to 18.1 | 6.1 | 40.3 | 115.5 | 194.8 | 269.8 | 77.8 |
| 18.1 to 19.3 | 8.7 | 65.2 | 168.9 | 296.8 | 399.4 | 113.3 |
| 19.3 to 20.5 | 7.7 | 56.6 | 149.4 | 244.0 | 355.7 | 94.5 |
| 20.5 to 21.7 | 8.4 | 52.6 | 127.7 | 222.3 | 306.5 | 71.3 |
| 21.7 to 22.9 | 1.8 | 14.6 | 28.5 | 51.6 | 86.4 | 18.8 |
| 33.8 to 35.0 | 0.9 | 8.1 | 19.6 | 31.0 | 48.3 | 10.3 |
| 35.0 to 36.2 | 7.9 | 71.7 | 174.1 | 321.0 | 451.7 | 102.9 |
| 36.2 to 37.4 | 5.7 | 34.1 | 92.4 | 164.2 | 236.9 | 54.1 |
| 37.4 to 38.6 | 3.5 | 21.2 | 48.5 | 81.9 | 121.7 | 27.1 |
| 38.6 to 39.8 | 5.7 | 33.9 | 80.0 | 144.6 | 204.2 | 45.4 |
| 39.8 to 41.0 | 1.4 | 9.3 | 17.0 | 35.5 | 51.6 | 10.3 |
| 41.0 to 42.3 | 5.8 | 25.3 | 76.9 | 128.6 | 180.9 | 38.6 |
| 42.3 to 43.5 | 3.6 | 16.2 | 51.6 | 85.0 | 133.6 | 25.4 |
| 43.5 to 44.7 | 7.2 | 32.9 | 97.0 | 172.9 | 234.0 | 47.7 |
| 44.7 to 45.9 | 3.9 | 16.7 | 54.8 | 91.9 | 133.8 | 25.5 |
| 45.9 to 47.1 | 0.5 | 2.3 | 6.6 | 11.7 | 17.4 | 3.2 |

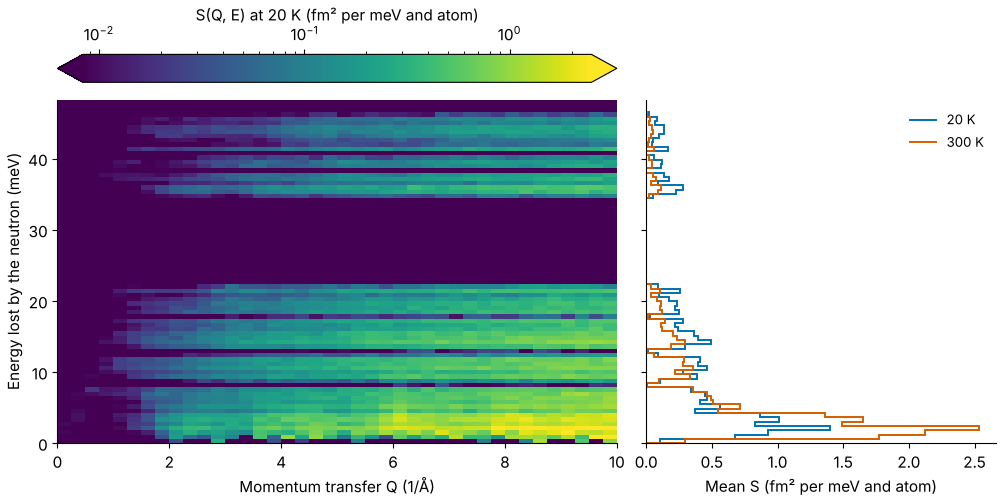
The coherent one-phonon scattering by a powder of S17 at 20 K (left, on a logarithmic scale), and its mean over Q from 2 to 10 1/Å at two temperatures (right). The speckle comes from sampling 100 vectors in each shell of Q.

These are the peaks of the mean spectrum at 20 K. A peak is a bin, 0.60 meV wide, that stands over three combined standard errors above the dip between it and any higher one. The search starts after the first bin that lies wholly above 0.1 THz, and at most the ten highest are listed.

| Energy (meV) | THz | S (fm² per meV and atom) | Standard error of S over ten batches of directions |
| --- | --- | --- | --- |
| 2.1 | 0.51 | 1.3970 | ±0.0386 |
| 3.3 | 0.80 | 1.0086 | ±0.0175 |
| 5.1 | 1.24 | 0.5595 | ±0.0106 |
| 9.4 | 2.26 | 0.3902 | ±0.0110 |
| 10.6 | 2.55 | 0.4661 | ±0.0105 |
| 14.2 | 3.43 | 0.4925 | ±0.0102 |
| 17.2 | 4.16 | 0.2810 | ±0.0060 |
| 18.4 | 4.45 | 0.2484 | ±0.0079 |
| 21.4 | 5.18 | 0.2539 | ±0.0088 |
| 35.9 | 8.68 | 0.2802 | ±0.0072 |

### Limits

As a test, six supercells were drawn from the harmonic phonons' own distribution of displacements, with zero-point motion. This is the rms force that the harmonic constants miss in them, as a share of the whole, at the first of 100, 300 and 600 K where it passes 40%. The test's supercell is smaller than the phonons', and has harmonic constants of its own. A large share need not shift an element's mean frequency much.

| T (K) | All atoms of S17 | Cl | Pd | Tl |
| --- | --- | --- | --- | --- |
| 300 | 29% | 30% | 24% | 57% |

The bars cover the sampling alone. Incoherent scattering, absorption, scattering by several phonons and the modes' widths are left out, as is which Q and E an instrument can reach. For these phonons DFT's structure of S17 was relaxed afresh in the learned potential, which changed it by 1.0% in volume and up to 0.34 Å in an atom's place. The phonons are those of the result, which can differ from the search's structure too. For Tl in S17 57% of the rms force isn't harmonic at 300 K, so that element's motion is rough from there. No separate long-range electric term is added to the phonons, so the splitting of longitudinal from transverse optical modes is missing at Γ and rough near it.

## Local structure and the atoms' vibrations of polymorph S17

The phonons here are calculated in the learned interatomic potential that was used for the structure search.

Total scattering and X-ray absorption fine structure see distances between atoms, blurred by vibration. Neighbours tend to move together, so the blur is less than their separate motions would give. For two atoms joined by the unit vector d, the mean square relative displacement is σ² = d·U₁·d + d·U₂·d − 2⟨(d·u₁)(d·u₂)⟩, where U is an atom's own mean square displacement and the last term is summed over all the phonons with their phases.

### Polymorph S17

The phonons are the learned potential's, from a supercell of 1664 atoms and a mesh of 14×8×8 wave vectors. Distances are those of its static structure, with no thermal expansion.

#### Near contacts

Each row is a set of contacts that symmetry makes equal, in the first shell of its two elements. Two elements are listed if their shortest distance is within 1.25 times the larger of their nearest-neighbour distances. A shell ends at the widest gap in their distances that begins within 1.35 times the shortest. σ² is in Å². The last column is the share of the two atoms' separate motion at 300 K that their moving together removes.

| Pair | Length (Å) | In the primitive cell | σ² at 20 K | σ² at 100 K | σ² at 200 K | σ² at 300 K | σ² at 450 K | σ² at 600 K | Correlation |
| --- | --- | --- | --- | --- | --- | --- | --- | --- | --- |
| Pd–Cl | 2.275 | 2 | 0.0019 | 0.0019 | 0.0023 | 0.0029 | 0.0039 | 0.0050 | 94% |
| Pd–Cl | 2.280 | 2 | 0.0019 | 0.0020 | 0.0024 | 0.0030 | 0.0041 | 0.0053 | 94% |
| Pd–Cl | 2.281 | 2 | 0.0019 | 0.0019 | 0.0023 | 0.0029 | 0.0039 | 0.0051 | 93% |
| Pd–Cl | 2.282 | 2 | 0.0019 | 0.0020 | 0.0024 | 0.0031 | 0.0042 | 0.0055 | 94% |
| Pd–Cl | 2.304 | 2 | 0.0020 | 0.0021 | 0.0026 | 0.0033 | 0.0045 | 0.0059 | 93% |
| Pd–Cl | 2.306 | 2 | 0.0020 | 0.0021 | 0.0026 | 0.0033 | 0.0046 | 0.0059 | 94% |
| Pd–Cl | 2.319 | 2 | 0.0020 | 0.0021 | 0.0026 | 0.0034 | 0.0047 | 0.0061 | 93% |
| Pd–Cl | 2.326 | 2 | 0.0021 | 0.0022 | 0.0027 | 0.0035 | 0.0049 | 0.0063 | 92% |
| Tl–Cl | 3.158 | 2 | 0.0054 | 0.0111 | 0.0204 | 0.0301 | 0.0447 | 0.0594 | 65% |
| Tl–Cl | 3.183 | 2 | 0.0055 | 0.0105 | 0.0192 | 0.0283 | 0.0421 | 0.0559 | 62% |
| Tl–Cl | 3.239 | 2 | 0.0067 | 0.0146 | 0.0274 | 0.0405 | 0.0604 | 0.0803 | 64% |
| Tl–Cl | 3.258 | 2 | 0.0063 | 0.0127 | 0.0235 | 0.0347 | 0.0517 | 0.0687 | 53% |
| Tl–Cl | 3.360 | 2 | 0.0079 | 0.0239 | 0.0461 | 0.0686 | 0.1025 | 0.1365 | 41% |
| Tl–Cl | 3.497 | 2 | 0.0056 | 0.0150 | 0.0284 | 0.0421 | 0.0628 | 0.0836 | 36% |
| Tl–Cl | 3.532 | 2 | 0.0067 | 0.0206 | 0.0397 | 0.0590 | 0.0882 | 0.1174 | 14% |
| Tl–Cl | 3.753 | 2 | 0.0093 | 0.0300 | 0.0581 | 0.0867 | 0.1296 | 0.1727 | 11% |
| Tl–Cl | 3.847 | 2 | 0.0108 | 0.0386 | 0.0755 | 0.1127 | 0.1686 | 0.2247 | −1% |
| Tl–Cl | 3.951 | 2 | 0.0096 | 0.0315 | 0.0613 | 0.0914 | 0.1367 | 0.1821 | 5% |
| Tl–Pd | 3.660 | 2 | 0.0051 | 0.0161 | 0.0314 | 0.0469 | 0.0702 | 0.0935 | 29% |
| Tl–Pd | 4.107 | 2 | 0.0047 | 0.0146 | 0.0285 | 0.0425 | 0.0636 | 0.0847 | 35% |
| Tl–Pd | 4.125 | 2 | 0.0050 | 0.0161 | 0.0314 | 0.0468 | 0.0700 | 0.0933 | 40% |
| Tl–Pd | 4.482 | 2 | 0.0043 | 0.0130 | 0.0252 | 0.0375 | 0.0561 | 0.0747 | 43% |

Where a shell is narrow, a measurement sees its thermal σ² and the static variance of its lengths added together. By kind, and split at any gap of over 0.2 Å, these are:

| Pair | Contacts in the primitive cell | Mean length (Å) | Static variance (Å²) | Thermal σ² at 20 K (Å²) | At 300 K | Range of lengths (Å) | Range of σ² at 300 K |
| --- | --- | --- | --- | --- | --- | --- | --- |
| Pd–Cl | 16 | 2.297 | 0.0003 | 0.0020 | 0.0032 | 2.275 to 2.326 | 0.0029 to 0.0035 |
| Tl–Cl from 3.16 Å | 14 | 3.318 | 0.0190 | 0.0063 | 0.0433 | 3.158 to 3.532 | 0.0283 to 0.0686 |
| Tl–Cl from 3.75 Å | 6 | 3.850 | 0.0065 | 0.0099 | 0.0969 | 3.753 to 3.951 | 0.0867 to 0.1127 |
| Tl–Pd from 3.66 Å | 2 | 3.660 | 0.0000 | 0.0051 | 0.0469 | 3.660 to 3.660 | 0.0469 to 0.0469 |
| Tl–Pd from 4.11 Å | 4 | 4.116 | 0.0001 | 0.0049 | 0.0446 | 4.107 to 4.125 | 0.0425 to 0.0468 |
| Tl–Pd from 4.48 Å | 2 | 4.482 | 0.0000 | 0.0043 | 0.0375 | 4.482 to 4.482 | 0.0375 to 0.0375 |

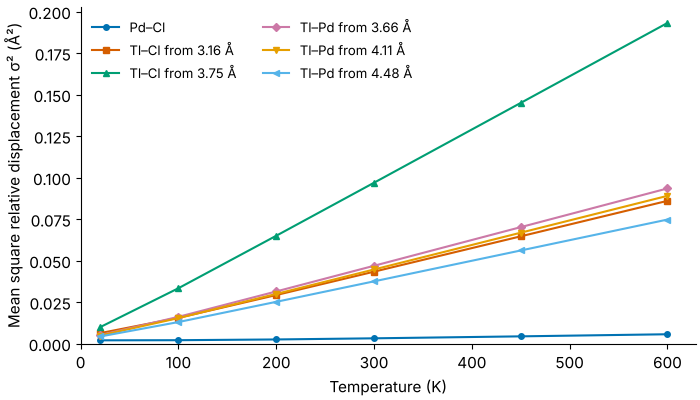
The mean σ² of each kind of near contact in S17. A stiff bond has a small value that rises slowly.

#### Pair distribution

Every pair within 13.5 Å adds a Gaussian of variance σ² at its distance. With ρᵢⱼ(r) the pairs of two elements per Å and per atom, each counted from both of its atoms, ρ the atoms per Å³ and w an element's weight, G(r) = Σ wᵢ·wⱼ·ρᵢⱼ(r)/(⟨w⟩²·r) − 4πr·ρ. Here ρ = 1/24.838. For X-rays w is taken as the atomic number, and for neutrons it is the natural element's scattering length in pymatgen's table. At 300 K, in 1/Å²:

| r (Å) | X-rays | neutrons |
| --- | --- | --- |
| 1.20 | −0.61 | −0.61 |
| 1.30 | −0.66 | −0.66 |
| 1.40 | −0.71 | −0.71 |
| 1.50 | −0.76 | −0.76 |
| 1.60 | −0.81 | −0.81 |
| 1.70 | −0.86 | −0.86 |
| 1.80 | −0.91 | −0.91 |
| 1.90 | −0.96 | −0.96 |
| 2.00 | −1.01 | −1.01 |
| 2.10 | −1.05 | −1.05 |
| 2.20 | 0.10 | 0.13 |
| 2.30 | 3.23 | 3.35 |
| 2.40 | −0.28 | −0.26 |
| 2.50 | −1.25 | −1.25 |
| 2.60 | −1.31 | −1.31 |
| 2.70 | −1.33 | −1.34 |
| 2.80 | −1.30 | −1.31 |
| 2.90 | −1.15 | −1.15 |
| 3.00 | −0.77 | −0.62 |
| 3.10 | −0.14 | 0.67 |
| 3.20 | 0.54 | 2.11 |
| 3.30 | 1.23 | 2.50 |
| 3.40 | 1.32 | 1.91 |
| 3.50 | 0.74 | 1.12 |
| 3.60 | 0.71 | 0.75 |
| 3.70 | 0.58 | 0.51 |
| 3.80 | 0.16 | 0.24 |
| 3.90 | −0.05 | 0.07 |
| 4.00 | −0.01 | −0.03 |
| 4.10 | −0.01 | −0.15 |
| 4.20 | −0.14 | −0.31 |
| 4.30 | −0.37 | −0.50 |
| 4.40 | −0.61 | −0.64 |
| 4.50 | −0.72 | −0.20 |
| 4.60 | −0.76 | 0.38 |
| 4.70 | −1.07 | −0.73 |
| 4.80 | −1.08 | −1.24 |
| 4.90 | −0.80 | −1.17 |
| 5.00 | −0.34 | −0.93 |
| 5.10 | 0.37 | −0.43 |
| 5.20 | 1.19 | 0.18 |
| 5.30 | 1.67 | 0.43 |
| 5.40 | 1.90 | 0.47 |
| 5.50 | 2.07 | 0.59 |
| 5.60 | 1.94 | 0.62 |
| 5.70 | 1.47 | 0.43 |
| 5.80 | 0.83 | 0.09 |
| 5.90 | 0.24 | −0.23 |
| 6.00 | −0.22 | −0.39 |
| 6.10 | −0.55 | −0.41 |
| 6.20 | −0.76 | −0.34 |
| 6.30 | −0.81 | −0.20 |
| 6.40 | −0.75 | 0.00 |
| 6.50 | −0.67 | 0.25 |
| 6.60 | −0.59 | 0.47 |
| 6.70 | −0.54 | 0.58 |
| 6.80 | −0.46 | 0.58 |
| 6.90 | −0.29 | 0.50 |
| 7.00 | −0.06 | 0.40 |
| 7.10 | 0.12 | 0.30 |
| 7.20 | 0.16 | 0.26 |
| 7.30 | 0.00 | 0.18 |
| 7.40 | −0.36 | −0.17 |
| 7.50 | −0.78 | −0.61 |
| 7.60 | −1.04 | −0.77 |
| 7.70 | −1.04 | −0.61 |
| 7.80 | −0.86 | −0.34 |
| 7.90 | −0.60 | −0.12 |
| 8.00 | −0.34 | −0.02 |

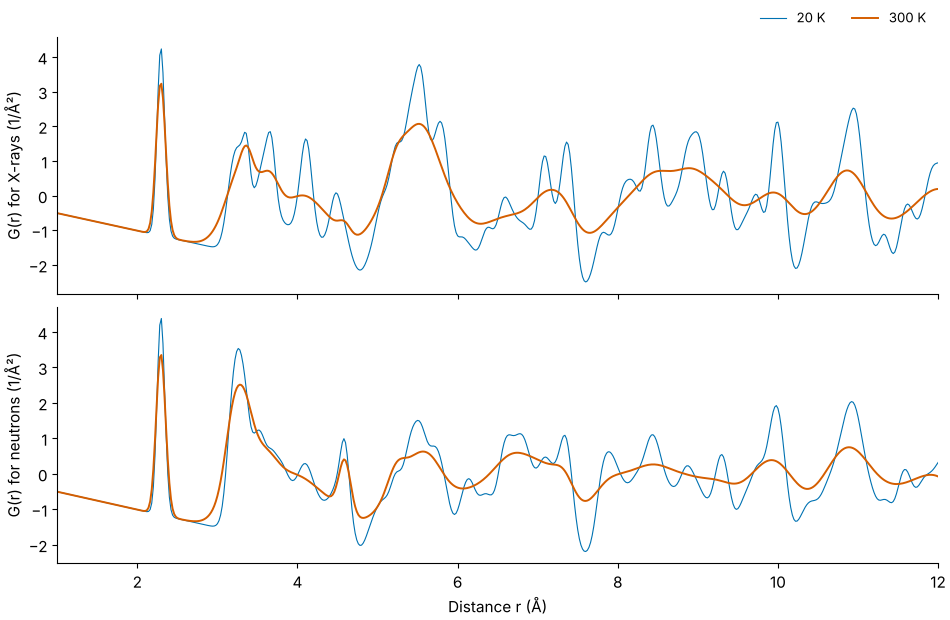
The reduced pair distribution function of S17 at 20 and 300 K, weighted for X-rays and for neutrons. The peaks' widths come from harmonic vibration alone, with no instrument's blur.

#### Kinetic energies and isotopes

An atom's kinetic energy K is half of its share of every mode's energy, and its mean force constant is its mass times its mean square angular frequency. K exceeds the classical 3kT/2 by an amount that, when hot, goes as the force constant over the mass, so among one element's sites the stiffest draws the heavy isotopes most. Modes too soft to count elsewhere are given their classical energy here. For a nominal isotope one unit heavier than the element's mean mass m, whether or not it has one, ln β = (K/kT − 3/2)/(m + 1), to first order in the mass. For the first site below at 300 K that is (42.758/25.852 − 1.5)/(35.45 + 1) = 4.22×10⁻³. Between two phases at equilibrium the difference of their 1000 ln β is the vibrational part of the fractionation, per thousand. In the heaviest elements the nucleus's size matters more.

| Element | Atoms | Nearest neighbour (Å) | K at 20 K (meV) | K at 300 K | K at 600 K | Force constant (N/m) | 1000 ln β at 300 K | At 600 K |
| --- | --- | --- | --- | --- | --- | --- | --- | --- |
| Cl | 2 | 2.319 | 19.445 | 42.758 | 79.595 | 116 | 4.22 | 1.08 |
| Cl | 2 | 2.275 | 16.386 | 41.754 | 79.080 | 86 | 3.16 | 0.81 |
| Cl | 2 | 2.281 | 16.056 | 41.632 | 79.017 | 83 | 3.03 | 0.78 |
| Cl | 2 | 2.280 | 21.054 | 43.435 | 79.952 | 136 | 4.94 | 1.27 |
| Cl | 2 | 2.304 | 20.040 | 42.973 | 79.708 | 122 | 4.45 | 1.14 |
| Pd | 2 | 2.275 | 15.104 | 41.632 | 79.022 | 250 | 1.03 | 0.26 |
| Pd | 2 | 2.280 | 14.966 | 41.609 | 79.011 | 248 | 1.02 | 0.26 |
| Tl | 2 | 3.158 | 3.936 | 38.891 | 77.613 | 18 | 0.02 | 0.01 |

### Limits

As a test, six supercells were drawn from the harmonic phonons' own distribution of displacements, with zero-point motion. This is the rms force that the harmonic constants miss in them, as a share of the whole, at the first of 100, 300 and 600 K where it passes 40%. The test's supercell is smaller than the phonons', and has harmonic constants of its own. A large share need not shift an element's mean frequency much.

| T (K) | All atoms of S17 | Cl | Pd | Tl |
| --- | --- | --- | --- | --- |
| 300 | 29% | 30% | 24% | 57% |

The motion is harmonic, so the peaks are symmetric. These values have no error bar of their own. For these phonons DFT's structure of S17 was relaxed afresh in the learned potential, which changed it by 1.0% in volume and up to 0.34 Å in an atom's place. The phonons are those of the result, which can differ from the search's structure too. For Tl in S17 57% of the rms force isn't harmonic at 300 K, so that element's motion is rough from there. No separate long-range electric term is added to the phonons, so the splitting of longitudinal from transverse optical modes is missing at Γ and rough near it. The Tl–Cl shell has no clear end, as the next distance after 3.951 Å is 4.227 Å.

## Carrier masses of TlPd2Cl5 (S17)

The bands are VASP's, in r²SCAN, with a Hubbard U where the polymorph has one.

The values are those of state S17, which stands for the polymorph.

### The bands

The cell, in Å, is the one relaxed in r²SCAN+rVV10, with 16 atoms. Tensors below are in its Cartesian frame, directions in square brackets are the nearest short multiples of its vectors, within 8°, and k-points are fractions of its reciprocal vectors.

```
    5.4920     0.0000    -0.1026
    0.0000     8.1388     0.0000
   -1.3471     0.0000     8.8314
```

The density was found in r²SCAN without spin–orbit coupling, in VASP, with plane waves to 500 eV on a 5×3×3 mesh. rVV10, which serves the forces, is left out.

VASP printed these iterations, with the energy, its change and the residuals:

```
       N       E                     dE             d eps       ncg     rms          rms(c)
DAV:   1    -0.265249884446E+03   -0.26525E+03   -0.31585E+00  4521   0.167E+01    0.321E+00
DAV:   2    -0.265135341603E+03    0.11454E+00   -0.60148E-01  5688   0.109E+01    0.198E+00
DAV:   3    -0.265141149177E+03   -0.58076E-02   -0.79117E-02  5253   0.227E+00    0.153E+00
DAV:   4    -0.265146238789E+03   -0.50896E-02   -0.34421E-02  6240   0.168E+00    0.445E-01
DAV:   5    -0.265143312276E+03    0.29265E-02   -0.85770E-03  4843   0.126E+00    0.226E-01
DAV:   6    -0.265143508838E+03   -0.19656E-03   -0.32115E-03  5520   0.281E-01    0.550E-02
DAV:   7    -0.265143505750E+03    0.30875E-05   -0.18530E-04  3310   0.105E-01    0.307E-02
DAV:   8    -0.265143513604E+03   -0.78532E-05   -0.28679E-05  2112   0.640E-02    0.162E-02
DAV:   9    -0.265143515179E+03   -0.15754E-05   -0.16100E-05  2111   0.408E-02
   1 F= -.26514352E+03 E0= -.26514352E+03  d E =-.529276E-30
```

Transport needs the bands' slopes within a few kT of each edge, which a uniform mesh smooths over where a valley is narrow. So the levels were found on an 8×6×6 mesh. No band bends sharply enough near an edge to need a finer spacing there. The mesh has 104 distinct k-points. 15 valence and 4 conduction bands come within 1.2 eV of the edges, and BoltzTraP2 fitted each by a Fourier series that reaches 98 Å in real space. The density, the levels and the fit took 849 s on 16 CPUs (AMD EPYC).

These are the levels in eV that VASP returned at those k-points, beginning with the nearest to either edge. V1 is the highest valence level and C1 the lowest conduction level.

| k | V3 | V2 | V1 | C1 | C2 | C3 |
| --- | --- | --- | --- | --- | --- | --- |
| (0, 0, 0.5) | 1.5470 | 1.5929 | 1.7625 | 3.2029 | 3.4240 | 3.5260 |
| (0.25, 0, −0.167) | 1.4983 | 1.5741 | 1.8136 | 3.3133 | 3.3739 | 3.5141 |
| (0.125, 0, 0.333) | 1.5652 | 1.6045 | 1.7485 | 3.2045 | 3.4417 | 3.5518 |
| (0, 0, 0.333) | 1.5543 | 1.6184 | 1.7689 | 3.2065 | 3.4030 | 3.5590 |
| (0.125, 0, −0.167) | 1.5204 | 1.6304 | 1.8054 | 3.2899 | 3.3434 | 3.5041 |
| (0.125, 0, 0.167) | 1.5868 | 1.6338 | 1.7645 | 3.2155 | 3.4182 | 3.5382 |
| (0, 0.167, 0.5) | 1.5836 | 1.5868 | 1.7480 | 3.2173 | 3.4283 | 3.5043 |
| (0.125, 0, 0.5) | 1.5288 | 1.5791 | 1.7563 | 3.2184 | 3.4607 | 3.5249 |
| (0.125, 0, 0) | 1.5544 | 1.6460 | 1.7979 | 3.2621 | 3.4069 | 3.4516 |
| (0.125, 0.167, 0.333) | 1.5550 | 1.6262 | 1.7339 | 3.2217 | 3.4423 | 3.5268 |
| (0.25, 0, 0) | 1.5262 | 1.5950 | 1.7922 | 3.2595 | 3.4613 | 3.4861 |
| (0, 0.167, 0.333) | 1.5630 | 1.6203 | 1.7497 | 3.2249 | 3.4059 | 3.5394 |
| (0.25, 0, 0.333) | 1.5199 | 1.6164 | 1.7074 | 3.2266 | 3.4939 | 3.5423 |
| (0.125, 0.167, 0.5) | 1.5470 | 1.5990 | 1.7423 | 3.2274 | 3.4528 | 3.5111 |
| (0.375, 0, −0.167) | 1.4918 | 1.5793 | 1.7889 | 3.3011 | 3.4304 | 3.5116 |
| (0.25, 0, 0.167) | 1.5571 | 1.6166 | 1.7328 | 3.2285 | 3.4586 | 3.5656 |
| (0.25, 0.167, −0.167) | 1.5164 | 1.5886 | 1.7852 | 3.3165 | 3.3837 | 3.5199 |
| (0, 0, 0) | 1.5365 | 1.7007 | 1.7842 | 3.2792 | 3.3553 | 3.4465 |
| (0.25, 0, −0.333) | 1.5189 | 1.5523 | 1.7829 | 3.2908 | 3.3852 | 3.5850 |
| (0.125, 0, −0.333) | 1.5220 | 1.5912 | 1.7813 | 3.2419 | 3.3962 | 3.5763 |
| (0, 0, 0.167) | 1.5500 | 1.6738 | 1.7801 | 3.2358 | 3.3750 | 3.5083 |
| (0.25, 0.167, 0.333) | 1.5174 | 1.6310 | 1.7027 | 3.2373 | 3.4775 | 3.5262 |
| (0.125, 0.167, 0.167) | 1.5725 | 1.6364 | 1.7437 | 3.2396 | 3.4236 | 3.5308 |
| (0.125, 0.167, −0.167) | 1.5300 | 1.6214 | 1.7740 | 3.2997 | 3.3565 | 3.5110 |
| (0.25, 0, 0.5) | 1.4823 | 1.5840 | 1.7334 | 3.2469 | 3.4644 | 3.5791 |
| (0.25, 0.167, 0.5) | 1.4982 | 1.5952 | 1.7247 | 3.2473 | 3.4424 | 3.5726 |
| (0.25, 0.167, 0.167) | 1.5335 | 1.6346 | 1.7231 | 3.2488 | 3.4565 | 3.5498 |
| (0.125, 0.167, 0) | 1.5584 | 1.6332 | 1.7665 | 3.2807 | 3.4117 | 3.4731 |
| (0.25, 0.167, 0) | 1.5236 | 1.6133 | 1.7665 | 3.2783 | 3.4626 | 3.4976 |
| (0.375, 0.167, −0.167) | 1.5180 | 1.5992 | 1.7665 | 3.3095 | 3.4324 | 3.5143 |
| (0.125, 0.167, −0.333) | 1.5315 | 1.5975 | 1.7605 | 3.2517 | 3.3933 | 3.5640 |
| (0.25, 0.167, −0.333) | 1.5283 | 1.5633 | 1.7648 | 3.2873 | 3.3806 | 3.5778 |
| (0.375, 0, 0.167) | 1.5193 | 1.6436 | 1.6957 | 3.2521 | 3.4607 | 3.5588 |
| (0.375, 0, −0.333) | 1.5091 | 1.5569 | 1.7637 | 3.3453 | 3.3575 | 3.5767 |
| (0.375, 0, 0.333) | 1.5089 | 1.6155 | 1.6852 | 3.2533 | 3.4981 | 3.5292 |
| (0, 0.167, 0.167) | 1.5554 | 1.6586 | 1.7497 | 3.2578 | 3.3837 | 3.5109 |
| (0.375, 0.167, 0.333) | 1.5409 | 1.6189 | 1.6831 | 3.2605 | 3.4619 | 3.5395 |
| (0.375, 0, 0) | 1.4768 | 1.6285 | 1.7557 | 3.2681 | 3.4515 | 3.5350 |
| (0.125, 0.333, 0.5) | 1.5467 | 1.6097 | 1.6912 | 3.2626 | 3.4145 | 3.5023 |
| (0.25, 0.333, 0.5) | 1.5348 | 1.6326 | 1.6904 | 3.2629 | 3.3864 | 3.5637 |
| (0, 0.333, 0.5) | 1.5647 | 1.5843 | 1.6965 | 3.2634 | 3.4405 | 3.4593 |
| (0.375, 0.167, −0.333) | 1.5523 | 1.5589 | 1.7496 | 3.3255 | 3.3648 | 3.5745 |
| (0.375, 0.167, 0.167) | 1.5284 | 1.6367 | 1.7025 | 3.2682 | 3.4547 | 3.5501 |
| (0, 0.167, 0) | 1.5466 | 1.6789 | 1.7473 | 3.2937 | 3.3722 | 3.4664 |
| (0.125, 0.333, 0.333) | 1.5546 | 1.6206 | 1.6893 | 3.2725 | 3.4327 | 3.4922 |
| (0.5, 0, 0) | 1.4885 | 1.6655 | 1.7179 | 3.2726 | 3.4364 | 3.5562 |
| (0.25, 0.333, 0.333) | 1.5490 | 1.6370 | 1.6817 | 3.2729 | 3.4154 | 3.5274 |
| (0.5, 0, 0.167) | 1.5200 | 1.6063 | 1.7378 | 3.2755 | 3.4670 | 3.5107 |
| (0.375, 0.167, 0) | 1.5147 | 1.6326 | 1.7401 | 3.2854 | 3.4586 | 3.5376 |
| (0, 0.333, 0.333) | 1.5541 | 1.6058 | 1.6880 | 3.2778 | 3.4121 | 3.5042 |
| (0.375, 0.333, 0.5) | 1.5388 | 1.6559 | 1.6925 | 3.2781 | 3.3646 | 3.6007 |
| (0.375, 0.167, 0.5) | 1.5287 | 1.5974 | 1.7015 | 3.2783 | 3.4100 | 3.6006 |
| (0.375, 0, 0.5) | 1.4812 | 1.5979 | 1.7087 | 3.2830 | 3.4288 | 3.6017 |
| (0.5, 0.333, 0) | 1.5801 | 1.6454 | 1.7324 | 3.3302 | 3.4280 | 3.5919 |
| (0.375, 0.333, 0.333) | 1.5503 | 1.6458 | 1.6855 | 3.2848 | 3.3959 | 3.5605 |
| (0.125, 0.333, −0.333) | 1.5503 | 1.5934 | 1.6901 | 3.2865 | 3.3808 | 3.5436 |
| (0.5, 0.167, 0.167) | 1.5436 | 1.6158 | 1.7283 | 3.2889 | 3.4605 | 3.5151 |
| (0.5, 0.167, 0) | 1.5355 | 1.6458 | 1.7207 | 3.2891 | 3.4447 | 3.5615 |
| (0.5, 0, 0.333) | 1.5148 | 1.5822 | 1.7225 | 3.2969 | 3.4246 | 3.5514 |
| (0.375, 0.333, 0) | 1.5975 | 1.6249 | 1.7199 | 3.3286 | 3.4356 | 3.5704 |
| (0.25, 0.333, −0.333) | 1.5386 | 1.6009 | 1.7077 | 3.2971 | 3.3614 | 3.5692 |
| (0.5, 0.333, 0.167) | 1.5983 | 1.6296 | 1.7178 | 3.3247 | 3.4210 | 3.5566 |
| (0.5, 0.167, 0.333) | 1.5576 | 1.5916 | 1.7120 | 3.3001 | 3.4068 | 3.5560 |
| (0.5, 0.5, 0) | 1.5226 | 1.7162 | 1.7162 | 3.3816 | 3.3816 | 3.6201 |
| (0.25, 0.333, 0.167) | 1.5677 | 1.6224 | 1.6963 | 3.3009 | 3.4307 | 3.5441 |
| (0.125, 0.333, 0.167) | 1.5745 | 1.6147 | 1.6928 | 3.3012 | 3.4260 | 3.5253 |
| (0.375, 0.333, −0.167) | 1.5876 | 1.6253 | 1.7123 | 3.3369 | 3.4105 | 3.5488 |
| (0.5, 0.333, 0.5) | 1.5541 | 1.6772 | 1.6805 | 3.3044 | 3.3407 | 3.6152 |
| (0.375, 0.333, −0.333) | 1.5700 | 1.6261 | 1.7111 | 3.3167 | 3.3546 | 3.5816 |
| (0.25, 0.333, −0.167) | 1.5519 | 1.6071 | 1.7090 | 3.3379 | 3.3845 | 3.5449 |
| (0.25, 0.333, 0) | 1.5732 | 1.6157 | 1.7081 | 3.3255 | 3.4366 | 3.5429 |
| (0.375, 0.333, 0.167) | 1.5685 | 1.6326 | 1.7071 | 3.3099 | 3.4201 | 3.5626 |
| (0.375, 0.5, 0.5) | 1.5344 | 1.6908 | 1.6908 | 3.3102 | 3.3102 | 3.6088 |
| (0.5, 0.333, 0.333) | 1.5935 | 1.6374 | 1.6988 | 3.3116 | 3.3712 | 3.5776 |
| (0.5, 0.5, 0.5) | 1.5535 | 1.7048 | 1.7048 | 3.3137 | 3.3137 | 3.6263 |
| (0, 0.333, 0.167) | 1.5628 | 1.6223 | 1.6742 | 3.3128 | 3.3978 | 3.5228 |
| (0.25, 0.5, 0.5) | 1.5252 | 1.6527 | 1.6527 | 3.3152 | 3.3152 | 3.5678 |
| (0.5, 0.5, 0.167) | 1.5528 | 1.6980 | 1.6980 | 3.3713 | 3.3713 | 3.6156 |
| (0.125, 0.333, 0) | 1.5754 | 1.6060 | 1.6955 | 3.3278 | 3.4130 | 3.5236 |
| (0.5, 0, 0.5) | 1.4767 | 1.6142 | 1.6939 | 3.3481 | 3.3492 | 3.6077 |
| (0.375, 0.5, 0) | 1.5472 | 1.6904 | 1.6904 | 3.3836 | 3.3836 | 3.6099 |
| (0.125, 0.333, −0.167) | 1.5519 | 1.5996 | 1.6901 | 3.3315 | 3.3732 | 3.5329 |
| (0.5, 0.5, 0.333) | 1.5721 | 1.6883 | 1.6883 | 3.3366 | 3.3366 | 3.6195 |
| (0.25, 0.5, −0.333) | 1.5365 | 1.6385 | 1.6385 | 3.3287 | 3.3287 | 3.5873 |
| (0.5, 0.167, 0.5) | 1.5218 | 1.6241 | 1.6817 | 3.3297 | 3.3503 | 3.6092 |
| (0.375, 0.5, 0.333) | 1.5500 | 1.6785 | 1.6785 | 3.3316 | 3.3316 | 3.5989 |
| (0.375, 0.5, 0.167) | 1.5413 | 1.6845 | 1.6845 | 3.3645 | 3.3645 | 3.6037 |
| (0.375, 0.5, −0.333) | 1.5591 | 1.6721 | 1.6721 | 3.3323 | 3.3323 | 3.6147 |
| (0, 0.333, 0) | 1.5642 | 1.6273 | 1.6708 | 3.3346 | 3.3950 | 3.5168 |
| (0.125, 0.5, 0.5) | 1.5377 | 1.6167 | 1.6167 | 3.3350 | 3.3350 | 3.5313 |
| (0.25, 0.5, 0.333) | 1.5404 | 1.6471 | 1.6471 | 3.3365 | 3.3365 | 3.5636 |
| (0.125, 0.5, −0.333) | 1.5527 | 1.5994 | 1.5994 | 3.3412 | 3.3412 | 3.5545 |
| (0, 0.5, 0.5) | 1.5310 | 1.6123 | 1.6123 | 3.3473 | 3.3473 | 3.5180 |
| (0.375, 0.5, −0.167) | 1.5802 | 1.6642 | 1.6642 | 3.3733 | 3.3733 | 3.6106 |
| (0.125, 0.5, 0.333) | 1.5379 | 1.6245 | 1.6245 | 3.3529 | 3.3529 | 3.5370 |
| (0, 0.5, 0.333) | 1.5392 | 1.6089 | 1.6089 | 3.3565 | 3.3565 | 3.5345 |
| (0.125, 0.5, −0.167) | 1.5711 | 1.5937 | 1.5937 | 3.3652 | 3.3652 | 3.5819 |
| (0.25, 0.5, −0.167) | 1.5788 | 1.6201 | 1.6201 | 3.3658 | 3.3659 | 3.5977 |
| (0.25, 0.5, 0.167) | 1.5524 | 1.6491 | 1.6491 | 3.3688 | 3.3688 | 3.5787 |
| (0.25, 0.5, 0) | 1.5691 | 1.6442 | 1.6442 | 3.3853 | 3.3853 | 3.5926 |
| (0, 0.5, 0.167) | 1.5539 | 1.6078 | 1.6078 | 3.3737 | 3.3737 | 3.5678 |
| (0.125, 0.5, 0.167) | 1.5461 | 1.6304 | 1.6304 | 3.3772 | 3.3772 | 3.5631 |
| (0, 0.5, 0) | 1.5614 | 1.6092 | 1.6092 | 3.3816 | 3.3816 | 3.5846 |
| (0.125, 0.5, 0) | 1.5595 | 1.6216 | 1.6216 | 3.3833 | 3.3833 | 3.5849 |

BoltzTraP2 returned 1.8154 eV for the valence band's top and 3.2011 eV for the conduction band's bottom. Their difference is a gap of 1.386 eV, against 1.391 eV in the run that relaxed the cell, which had rVV10 and other settings. A semilocal gap is too narrow, and a hybrid functional widens it by mixing in exact exchange. In separate runs in our DFT code, the dielectric-dependent hybrid of r²SCAN made this state's gap 1.547 eV wider than r²SCAN did, so for transport the two sides were moved that much further apart. That matters only for carriers that heat excites across it, and leaves the masses as they are.

A series can swing between its points, so 40 further k-points beside the edges were calculated and kept out of the fit:

| k | V1 calculated | V1 fitted | C1 calculated | C1 fitted |
| --- | --- | --- | --- | --- |
| (0.004, −0.012, 0.326) | 1.7688 | 1.7688 | 3.2065 | 3.2065 |
| (−0.02, −0.009, 0.352) | 1.7697 | 1.7697 | 3.2088 | 3.2087 |
| (−0.012, 0.032, 0.286) | 1.7733 | 1.7729 | 3.2144 | 3.2145 |
| (−0.051, 0.059, 0.371) | 1.7687 | 1.7682 | 3.2158 | 3.2158 |
| (0.004, −0.012, 0.493) | 1.7624 | 1.7624 | 3.2030 | 3.2030 |
| (−0.02, −0.009, −0.481) | 1.7621 | 1.7621 | 3.2030 | 3.2032 |
| (−0.012, 0.032, 0.453) | 1.7629 | 1.7628 | 3.2043 | 3.2046 |
| (−0.051, 0.059, −0.462) | 1.7588 | 1.7582 | 3.2058 | 3.2069 |
| (0.004, 0.155, 0.493) | 1.7501 | 1.7495 | 3.2154 | 3.2160 |
| (−0.02, 0.158, −0.481) | 1.7492 | 1.7489 | 3.2160 | 3.2164 |
| (−0.012, 0.199, 0.453) | 1.7416 | 1.7438 | 3.2245 | 3.2220 |
| (−0.051, 0.226, −0.462) | 1.7328 | 1.7366 | 3.2300 | 3.2255 |
| (0.129, −0.012, −0.007) | 1.7991 | 1.7992 | 3.2641 | 3.2643 |
| (0.105, −0.009, 0.019) | 1.7931 | 1.7928 | 3.2585 | 3.2586 |
| (0.113, 0.032, −0.047) | 1.8009 | 1.8002 | 3.2792 | 3.2785 |
| (0.074, 0.059, 0.038) | 1.7830 | 1.7821 | 3.2603 | 3.2619 |
| (0.129, −0.012, 0.159) | 1.7652 | 1.7652 | 3.2170 | 3.2170 |
| (0.105, −0.009, 0.185) | 1.7642 | 1.7643 | 3.2126 | 3.2125 |
| (0.113, 0.032, 0.12) | 1.7738 | 1.7736 | 3.2274 | 3.2276 |
| (0.074, 0.059, 0.205) | 1.7637 | 1.7634 | 3.2143 | 3.2146 |
| (0.129, −0.012, 0.326) | 1.7476 | 1.7477 | 3.2047 | 3.2048 |
| (0.105, −0.009, 0.352) | 1.7524 | 1.7525 | 3.2032 | 3.2033 |
| (0.113, 0.032, 0.286) | 1.7522 | 1.7522 | 3.2038 | 3.2041 |
| (0.074, 0.059, 0.371) | 1.7558 | 1.7552 | 3.2037 | 3.2048 |
| (0.129, −0.012, −0.174) | 1.8054 | 1.8054 | 3.2898 | 3.2901 |
| (0.105, −0.009, −0.148) | 1.8028 | 1.8022 | 3.2857 | 3.2858 |
| (0.113, 0.032, −0.214) | 1.7977 | 1.7972 | 3.2695 | 3.2752 |
| (0.074, 0.059, −0.129) | 1.7925 | 1.7906 | 3.2789 | 3.2794 |
| (0.254, −0.012, −0.007) | 1.7935 | 1.7934 | 3.2617 | 3.2621 |
| (0.23, −0.009, 0.019) | 1.7900 | 1.7899 | 3.2536 | 3.2531 |
| (0.238, 0.032, −0.047) | 1.8043 | 1.8043 | 3.2733 | 3.2770 |
| (0.199, 0.059, 0.038) | 1.7854 | 1.7847 | 3.2499 | 3.2499 |
| (0.254, −0.012, −0.174) | 1.8129 | 1.8128 | 3.3159 | 3.3147 |
| (0.23, −0.009, −0.148) | 1.8149 | 1.8150 | 3.3068 | 3.3083 |
| (0.238, 0.032, −0.214) | 1.8089 | 1.8086 | 3.3276 | 3.3134 |
| (0.199, 0.059, −0.129) | 1.8109 | 1.8107 | 3.3013 | 3.3027 |
| (0.379, −0.012, −0.174) | 1.7877 | 1.7878 | 3.3024 | 3.3027 |
| (0.355, −0.009, −0.148) | 1.7944 | 1.7940 | 3.2990 | 3.2992 |
| (0.363, 0.032, −0.214) | 1.7900 | 1.7904 | 3.3172 | 3.3206 |
| (0.324, 0.059, −0.129) | 1.7984 | 1.7974 | 3.2976 | 3.3005 |

Over all the bands, weighted by how near each level is to its edge, the root mean square miss is 2.0 meV. The series overshoots the calculated edges by 2 meV at most.

### Valleys and band edges

A valley is a minimum of a band's distance from the gap. Minima with a barrier of under 15 meV between them count as one valley, which is placed at a point of symmetry if it holds one, and its depth is that of its lowest point. These lie within 0.3 eV of their edge. Copies are those that symmetry makes, less any that are joined in that way, and more copies or bands hold more carriers at the same energy.

| Carriers | k | Depth (eV) | Copies | Bands |
| --- | --- | --- | --- | --- |
| holes | (−0.208, 0, 0.125) | 0.000 | 2 | 1 |
| holes | (0.5, 0.5, 0) | 0.099 | 1 | 1 |
| holes | (0.5, 0.5, 0.5) | 0.111 | 1 | 1 |
| holes | (0, 0, 0) | 0.115 | 1 | 1 |
| holes | (0.5, 0, 0) | 0.150 | 1 | 1 |
| holes | (0.472, 0.333, −0.229) | 0.210 | 4 | 1 |
| holes | (0, 0.208, 0.5) | 0.230 | 2 | 1 |
| holes | (0.306, 0.5, −0.146) | 0.233 | 2 | 1 |
| electrons | (0, 0, 0.5) | 0.000 | 1 | 1 |
| electrons | (0.5, 0.5, 0.5) | 0.109 | 1 | 1 |
| electrons | (0, 0, 0) | 0.142 | 1 | 1 |
| electrons | (0, 0, 0) | 0.245 | 1 | 1 |

The highest valence band is 0.22 eV wide among the calculated points, and the lowest conduction band 0.18 eV.

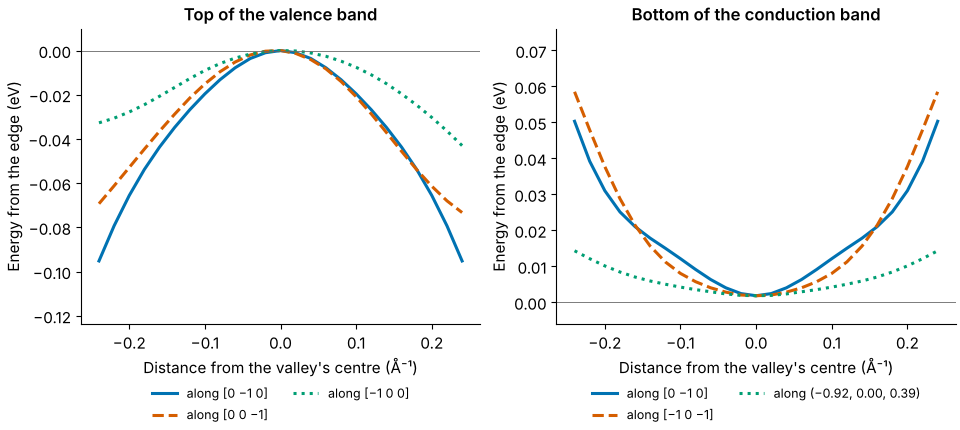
The interpolated bands of TlPd2Cl5 (S17) near each edge, in r²SCAN, along the three principal axes of that side's conductivity. Thick lines are the band at the edge, and thin ones any of the next three that come into view. The two panels have their own scales.

The band at the holes' edge, in eV from that edge, through k = (−0.208, 0, 0.125):

| Distance (Å⁻¹) | Along [0 −1 0] | Along [0 0 −1] | Along [−1 0 0] |
| --- | --- | --- | --- |
| −0.24 | −0.0952 | −0.0693 | −0.0327 |
| −0.22 | −0.0793 | −0.0612 | −0.0306 |
| −0.20 | −0.0656 | −0.0529 | −0.0278 |
| −0.18 | −0.0538 | −0.0446 | −0.0245 |
| −0.16 | −0.0437 | −0.0365 | −0.0207 |
| −0.14 | −0.0348 | −0.0288 | −0.0167 |
| −0.12 | −0.0268 | −0.0215 | −0.0127 |
| −0.10 | −0.0196 | −0.0151 | −0.0090 |
| −0.08 | −0.0132 | −0.0096 | −0.0059 |
| −0.06 | −0.0078 | −0.0052 | −0.0034 |
| −0.04 | −0.0036 | −0.0020 | −0.0016 |
| −0.02 | −0.0010 | −0.0003 | −0.0005 |
| 0.00 | 0.0000 | 0.0000 | 0.0000 |
| 0.02 | −0.0010 | −0.0013 | −0.0002 |
| 0.04 | −0.0036 | −0.0041 | −0.0011 |
| 0.06 | −0.0078 | −0.0083 | −0.0026 |
| 0.08 | −0.0132 | −0.0140 | −0.0048 |
| 0.10 | −0.0196 | −0.0209 | −0.0076 |
| 0.12 | −0.0268 | −0.0287 | −0.0110 |
| 0.14 | −0.0348 | −0.0371 | −0.0150 |
| 0.16 | −0.0437 | −0.0456 | −0.0196 |
| 0.18 | −0.0538 | −0.0539 | −0.0247 |
| 0.20 | −0.0656 | −0.0614 | −0.0303 |
| 0.22 | −0.0793 | −0.0680 | −0.0364 |
| 0.24 | −0.0952 | −0.0733 | −0.0430 |

Its rise is its mean move away from the gap at ±0.04 Å⁻¹, and a parabola has m/mₑ = 3.81 eV Å² × k² over that rise. These masses are the fitted series' at this one point, and the next section's average over all the warm carriers. A rise that is smaller than the fit's miss of 2.0 meV gives only a rough one.

| Along | Rise (meV) | Mass (mₑ) |
| --- | --- | --- |
| [0 −1 0] | 3.60 | 1.7 |
| [0 0 −1] | 3.05 | 2.0 |
| [−1 0 0] | 1.35 | 4.5 |

The band at the electrons' edge, in eV from that edge, through k = (0, 0, 0.5):

| Distance (Å⁻¹) | Along [0 −1 0] | Along [−1 0 −1] | Along (−0.92, 0.00, 0.39) |
| --- | --- | --- | --- |
| −0.24 | 0.0503 | 0.0585 | 0.0143 |
| −0.22 | 0.0392 | 0.0479 | 0.0121 |
| −0.20 | 0.0310 | 0.0377 | 0.0101 |
| −0.18 | 0.0251 | 0.0288 | 0.0084 |
| −0.16 | 0.0210 | 0.0214 | 0.0070 |
| −0.14 | 0.0178 | 0.0156 | 0.0059 |
| −0.12 | 0.0150 | 0.0112 | 0.0050 |
| −0.10 | 0.0121 | 0.0080 | 0.0042 |
| −0.08 | 0.0091 | 0.0057 | 0.0035 |
| −0.06 | 0.0063 | 0.0040 | 0.0029 |
| −0.04 | 0.0040 | 0.0028 | 0.0023 |
| −0.02 | 0.0024 | 0.0020 | 0.0019 |
| 0.00 | 0.0018 | 0.0018 | 0.0018 |
| 0.02 | 0.0024 | 0.0020 | 0.0019 |
| 0.04 | 0.0040 | 0.0028 | 0.0023 |
| 0.06 | 0.0063 | 0.0040 | 0.0029 |
| 0.08 | 0.0091 | 0.0057 | 0.0035 |
| 0.10 | 0.0121 | 0.0080 | 0.0042 |
| 0.12 | 0.0150 | 0.0112 | 0.0050 |
| 0.14 | 0.0178 | 0.0156 | 0.0059 |
| 0.16 | 0.0210 | 0.0214 | 0.0070 |
| 0.18 | 0.0251 | 0.0288 | 0.0084 |
| 0.20 | 0.0310 | 0.0377 | 0.0101 |
| 0.22 | 0.0392 | 0.0479 | 0.0121 |
| 0.24 | 0.0503 | 0.0585 | 0.0143 |

Its rises and masses are found in the same way. A rise that is smaller than the fit's miss gives only a rough mass.

| Along | Rise (meV) | Mass (mₑ) |
| --- | --- | --- |
| [0 −1 0] | 2.20 | 2.8 |
| [−1 0 −1] | 1.00 | 6.1 |
| (−0.92, 0.00, 0.39) | 0.50 | 12 |

### Effective masses

The mass that counts for conduction averages over every valley and band that the carriers occupy. With one time τ between collisions, σ = ne²τ/m, so the calculated σ/τ and n give the tensor 1/m without any knowledge of τ.

For holes at 300 K, BoltzTraP2 returned these densities and conductivities, with σ/τ in 10¹⁶ S/(m s):

| Fermi level into the band (eV) | Holes per cm³ | xx | xy | xz | yy | yz | zz |
| --- | --- | --- | --- | --- | --- | --- | --- |
| −0.260 | 1.43×10¹⁶ | 0.0041 | 0.0000 | −0.0004 | 0.0135 | 0.0000 | 0.0084 |
| −0.240 | 3.10×10¹⁶ | 0.0090 | 0.0000 | −0.0009 | 0.0292 | 0.0000 | 0.0181 |
| −0.220 | 6.71×10¹⁶ | 0.0195 | 0.0000 | −0.0019 | 0.0634 | 0.0000 | 0.0392 |
| −0.200 | 1.46×10¹⁷ | 0.0422 | 0.0000 | −0.0040 | 0.1374 | 0.0000 | 0.0850 |
| −0.180 | 3.15×10¹⁷ | 0.0916 | 0.0000 | −0.0088 | 0.2977 | 0.0000 | 0.1843 |
| −0.160 | 6.83×10¹⁷ | 0.1984 | 0.0000 | −0.0190 | 0.6451 | 0.0000 | 0.3993 |
| −0.140 | 1.48×10¹⁸ | 0.4296 | 0.0000 | −0.0412 | 1.3972 | 0.0000 | 0.8645 |
| −0.120 | 3.20×10¹⁸ | 0.9292 | 0.0000 | −0.0893 | 3.0231 | 0.0000 | 1.8695 |
| −0.100 | 6.92×10¹⁸ | 2.0051 | 0.0000 | −0.1934 | 6.5273 | 0.0000 | 4.0316 |
| −0.080 | 1.49×10¹⁹ | 4.3043 | 0.0000 | −0.4186 | 14.0303 | 0.0000 | 8.6432 |
| −0.060 | 3.19×10¹⁹ | 9.1408 | 0.0000 | −0.9042 | 29.8778 | 0.0000 | 18.3044 |
| −0.040 | 6.71×10¹⁹ | 18.9989 | 0.0000 | −1.9457 | 62.4497 | 0.0000 | 37.8224 |

Between those rows, the 1.0×10¹⁷ holes per cm³ of a net doping of 10¹⁷ have this σ/τ, in the same unit:

```
    0.029032     0.000000    -0.002781
    0.000000     0.094403     0.000000
   -0.002781     0.000000     0.058437
```

Dividing by ne²/mₑ = 0.2818, also in that unit, gives 1/m in 1/mₑ:

```
    0.10302     0.00000    -0.00987
    0.00000     0.33501     0.00000
   -0.00987     0.00000     0.20738
```

Its principal masses are 3.0 along [0 1 0], 4.8 along [0 0 1] and 9.8 along [1 0 0]. The conductivity mass of grains side by side is their harmonic mean, 4.65 mₑ. The Fermi level lies 0.210 eV from the edge, inside the gap, where one parabolic band of free electrons would hold 7.53×10¹⁵ per cm³. The density-of-states mass is therefore (1.00×10¹⁷/7.53×10¹⁵)^(2/3) = 5.61 mₑ.

With four different tenths of the k-points left out of the fit, though never the two at the edges, the conductivity mass is 4.638, 4.639, 4.649 and 4.647. Its largest change, 0.011 mₑ, is taken as the error from the sampling.

For electrons at 300 K, BoltzTraP2 returned these densities and conductivities, with σ/τ in 10¹⁶ S/(m s):

| Fermi level into the band (eV) | Electrons per cm³ | xx | xy | xz | yy | yz | zz |
| --- | --- | --- | --- | --- | --- | --- | --- |
| −0.273 | 1.23×10¹⁶ | 0.0029 | 0.0000 | 0.0019 | 0.0085 | 0.0000 | 0.0066 |
| −0.253 | 2.67×10¹⁶ | 0.0063 | 0.0000 | 0.0042 | 0.0185 | 0.0000 | 0.0143 |
| −0.233 | 5.78×10¹⁶ | 0.0137 | 0.0000 | 0.0090 | 0.0400 | 0.0000 | 0.0311 |
| −0.213 | 1.25×10¹⁷ | 0.0298 | 0.0000 | 0.0196 | 0.0867 | 0.0000 | 0.0673 |
| −0.193 | 2.72×10¹⁷ | 0.0645 | 0.0000 | 0.0425 | 0.1880 | 0.0000 | 0.1459 |
| −0.173 | 5.89×10¹⁷ | 0.1399 | 0.0000 | 0.0921 | 0.4074 | 0.0000 | 0.3161 |
| −0.153 | 1.28×10¹⁸ | 0.3029 | 0.0000 | 0.1994 | 0.8826 | 0.0000 | 0.6849 |
| −0.133 | 2.76×10¹⁸ | 0.6556 | 0.0000 | 0.4316 | 1.9110 | 0.0000 | 1.4828 |
| −0.113 | 5.97×10¹⁸ | 1.4163 | 0.0000 | 0.9326 | 4.1322 | 0.0000 | 3.2058 |
| −0.093 | 1.29×10¹⁹ | 3.0474 | 0.0000 | 2.0078 | 8.9105 | 0.0000 | 6.9109 |
| −0.073 | 2.76×10¹⁹ | 6.5026 | 0.0000 | 4.2888 | 19.1011 | 0.0000 | 14.8051 |
| −0.053 | 5.85×10¹⁹ | 13.6402 | 0.0000 | 9.0164 | 40.4539 | 0.0000 | 31.3088 |

Between those rows, the 1.0×10¹⁷ electrons per cm³ of a net doping of 10¹⁷ have this σ/τ, in the same unit:

```
    0.023756     0.000000     0.015637
    0.000000     0.069187     0.000000
    0.015637     0.000000     0.053690
```

Dividing by ne²/mₑ = 0.2818, also in that unit, gives 1/m in 1/mₑ:

```
    0.08430     0.00000     0.05549
    0.00000     0.24552     0.00000
    0.05549     0.00000     0.19053
```

Its principal masses are 4.1 along [0 1 0], 4.7 along [1 0 1] and 17 along (0.92, 0.00, −0.39). The conductivity mass of grains side by side is their harmonic mean, 5.77 mₑ. The Fermi level lies 0.219 eV from the edge, inside the gap, where one parabolic band of free electrons would hold 5.35×10¹⁵ per cm³. The density-of-states mass is therefore (1.00×10¹⁷/5.35×10¹⁵)^(2/3) = 7.04 mₑ.

With four different tenths of the k-points left out of the fit, though never the two at the edges, the conductivity mass is 5.772, 5.814, 5.616 and 5.801. Its largest change, 0.15 mₑ, is taken as the error from the sampling. BoltzTraP2's four fits and sums, for both carriers, took 20 s on 4 CPUs (AMD EPYC).

Hotter carriers reach further from the edge, where a band is no longer a parabola and other valleys begin:

| Carriers | T (K) | Lightest | Middle | Heaviest | Conductivity mass | Density-of-states mass |
| --- | --- | --- | --- | --- | --- | --- |
| holes | 300 | 2.99 | 4.80 | 9.79 | 4.65 | 5.61 |
| holes | 600 | 4.41 | 9.85 | 17.0 | 7.76 | 6.44 |
| holes | 900 | 6.23 | 15.6 | 24.9 | 11.3 | 6.76 |
| electrons | 300 | 4.07 | 4.67 | 16.5 | 5.77 | 7.04 |
| electrons | 600 | 5.15 | 6.72 | 27.8 | 7.91 | 7.00 |
| electrons | 900 | 6.79 | 8.81 | over 30 | 10.5 | 6.75 |

### The undoped crystal

A band holds carriers as N = 2(m kT/2πħ²)^(3/2) levels at its edge would, with m the density-of-states mass above. Heat then excites nᵢ = √(N_c N_v) exp(−E_g/2kT) of each kind. The gap is 1.386 + 1.547 = 2.933 eV, with the correction from the dielectric-dependent hybrid of r²SCAN, and is kept at its value for atoms at rest. Hybrids differ in how much exact exchange they mix in, and so in the gap. In the calculation of this polymorph's optics, HSE06 widens it by 2.621 − 1.391 = 1.230 eV. That would multiply nᵢ at 300 K by exp((1.547 − 1.230) eV/2kT), which is about 460, and shows how uncertain nᵢ is.

| T (K) | N_c (per cm³) | N_v (per cm³) | E_g/2kT | nᵢ (per cm³) | Fermi level above the valence top (eV) |
| --- | --- | --- | --- | --- | --- |
| 300 | 4.69×10²⁰ | 3.33×10²⁰ | 56.72 | 9.19×10⁻⁵ | 1.462 |
| 600 | 1.31×10²¹ | 1.16×10²¹ | 28.36 | 5.95×10⁸ | 1.463 |
| 900 | 2.29×10²¹ | 2.29×10²¹ | 18.91 | 1.41×10¹³ | 1.466 |

### Limits

A mass's error bar is its largest change when a tenth of the k-points is left out of the fit. That covers the sampling alone, and not the functional or the model. Two of the holes' bands meet within 0.1 eV of the edge. The series rounds such a crossing, which can move the mass by more than its error bar. Spin–orbit coupling is left out of S17, though heavy elements make up much of a band edge in the run that relaxed the cell, so that side's mass is uncertain. No Boltzmann mobility is given for holes. The holes' conductivity mass is over 3 electron masses, so they would go only about an atomic spacing between collisions, and band transport doesn't describe them. No Boltzmann mobility is given for electrons. The electrons' conductivity mass is over 3 electron masses, so they would go only about an atomic spacing between collisions, and band transport doesn't describe them. Whether the crystal can be doped is a question for its defects.

## Thermoelectric transport in TlPd2Cl5 (S17)

The bands are VASP's, in r²SCAN, with a Hubbard U where the polymorph has one.

The values are those of state S17, which stands for the polymorph. The bands, and any rates of scattering, are those of the calculation of the carriers.

### From the bands alone

The Seebeck coefficient S is the mean entropy that a carrier takes with it, over its charge. It depends on how the time between collisions changes with energy, and not on its size, so with few carriers, all of one kind, the bands nearly settle it. Rigid bands are filled to each doping. Two simple models show how much it hangs on the scattering: one time for all carriers, and a rate in proportion to the density of states, as sound waves give. σ/τ is the conductivity for each second of that one time. A mean S is tr(σS)/tr σ, in which each direction counts by its conductivity, so off-diagonal terms can put it outside the three entries shown. The second model's rate can turn the sign of S, which is that model's doing and no prediction. Where heat excites about as many carriers as the doping gives, electrons and holes cancel in S, which then hangs on the gap and on the ratio of their times.

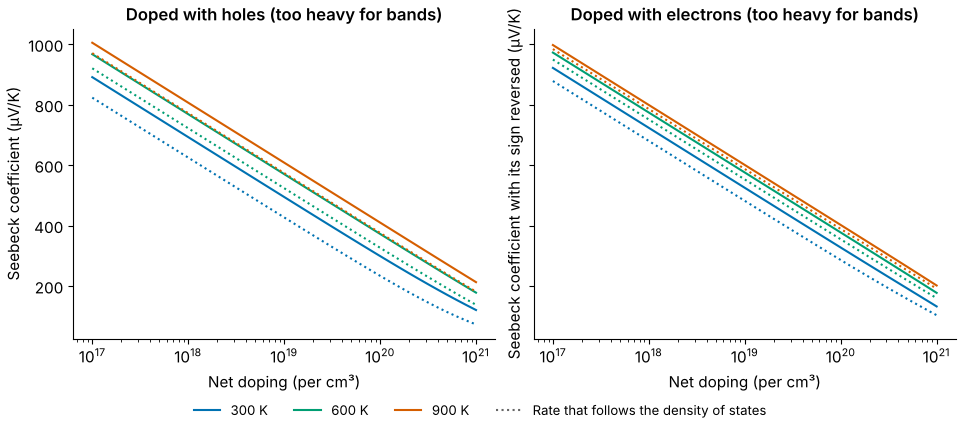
The Seebeck coefficient of TlPd2Cl5 (S17) from its bands alone, for grains side by side. Solid lines give every carrier the same time between collisions, and dotted ones a rate of scattering in proportion to the density of states. Where the carriers are too heavy for bands, the values are only formal.

With holes, which are too heavy for band transport, so that these are formal values, BoltzTraP2's sums give the following, with S in μV/K:

| T (K) | Net doping per cm³ | Fermi level into the band (eV) | S xx | S yy | S zz | Mean S | Mean S in the second model | σ/τ (S/(m s)) |
| --- | --- | --- | --- | --- | --- | --- | --- | --- |
| 300 | 10¹⁷ | −0.210 | +888 | +909 | +863 | +891 | +823 | 6.06×10¹⁴ |
| 300 | 3×10¹⁷ | −0.181 | +793 | +814 | +768 | +797 | +729 | 1.82×10¹⁵ |
| 300 | 10¹⁸ | −0.150 | +690 | +711 | +665 | +693 | +625 | 6.06×10¹⁵ |
| 300 | 3×10¹⁸ | −0.122 | +595 | +616 | +570 | +598 | +530 | 1.82×10¹⁶ |
| 300 | 10¹⁹ | −0.090 | +492 | +513 | +466 | +495 | +427 | 6.04×10¹⁶ |
| 300 | 3×10¹⁹ | −0.062 | +398 | +419 | +372 | +401 | +334 | 1.80×10¹⁷ |
| 300 | 10²⁰ | −0.029 | +296 | +317 | +270 | +299 | +234 | 5.86×10¹⁷ |
| 300 | 3×10²⁰ | +0.004 | +207 | +228 | +178 | +210 | +149 | 1.65×10¹⁸ |
| 300 | 10²¹ | +0.047 | +117 | +138 | +81 | +121 | +73 | 4.61×10¹⁸ |
| 600 | 10¹⁷ | −0.484 | +969 | +977 | +941 | +967 | +921 | 3.63×10¹⁴ |
| 600 | 3×10¹⁷ | −0.427 | +874 | +883 | +847 | +873 | +826 | 1.09×10¹⁵ |
| 600 | 10¹⁸ | −0.365 | +771 | +779 | +743 | +769 | +722 | 3.63×10¹⁵ |
| 600 | 3×10¹⁸ | −0.308 | +676 | +684 | +648 | +674 | +627 | 1.09×10¹⁶ |
| 600 | 10¹⁹ | −0.246 | +572 | +581 | +545 | +570 | +524 | 3.63×10¹⁶ |
| 600 | 3×10¹⁹ | −0.189 | +478 | +486 | +450 | +476 | +429 | 1.08×10¹⁷ |
| 600 | 10²⁰ | −0.125 | +374 | +382 | +347 | +372 | +327 | 3.57×10¹⁷ |
| 600 | 3×10²⁰ | −0.066 | +281 | +288 | +253 | +279 | +234 | 1.04×10¹⁸ |
| 600 | 10²¹ | +0.005 | +182 | +185 | +155 | +178 | +138 | 3.11×10¹⁸ |
| 900 | 10¹⁷ | −0.779 | +1009 | +1010 | +990 | +1005 | +971 | 2.49×10¹⁴ |
| 900 | 3×10¹⁷ | −0.693 | +915 | +915 | +895 | +910 | +876 | 7.46×10¹⁴ |
| 900 | 10¹⁸ | −0.600 | +811 | +812 | +791 | +807 | +772 | 2.49×10¹⁵ |
| 900 | 3×10¹⁸ | −0.515 | +716 | +717 | +697 | +712 | +678 | 7.46×10¹⁵ |
| 900 | 10¹⁹ | −0.421 | +612 | +613 | +593 | +608 | +574 | 2.49×10¹⁶ |
| 900 | 3×10¹⁹ | −0.336 | +518 | +518 | +498 | +514 | +479 | 7.44×10¹⁶ |
| 900 | 10²⁰ | −0.242 | +414 | +415 | +395 | +410 | +376 | 2.46×10¹⁷ |
| 900 | 3×10²⁰ | −0.155 | +320 | +320 | +301 | +316 | +282 | 7.22×10¹⁷ |
| 900 | 10²¹ | −0.054 | +218 | +216 | +200 | +213 | +181 | 2.23×10¹⁸ |

With four different tenths of the k-points left out of the fit, the mean S at 300 K and 10¹⁹ holes per cm³ is +493.0, +495.7, +495.5 and +493.3.

With electrons, which are too heavy for band transport, so that these are formal values, BoltzTraP2's sums give the following, with S in μV/K:

| T (K) | Net doping per cm³ | Fermi level into the band (eV) | S xx | S yy | S zz | Mean S | Mean S in the second model | σ/τ (S/(m s)) |
| --- | --- | --- | --- | --- | --- | --- | --- | --- |
| 300 | 10¹⁷ | −0.219 | −886 | −936 | −924 | −922 | −878 | 4.89×10¹⁴ |
| 300 | 3×10¹⁷ | −0.190 | −791 | −841 | −829 | −827 | −784 | 1.47×10¹⁵ |
| 300 | 10¹⁸ | −0.159 | −688 | −737 | −725 | −723 | −680 | 4.89×10¹⁵ |
| 300 | 3×10¹⁸ | −0.131 | −593 | −643 | −630 | −629 | −585 | 1.47×10¹⁶ |
| 300 | 10¹⁹ | −0.099 | −489 | −539 | −527 | −525 | −482 | 4.88×10¹⁶ |
| 300 | 3×10¹⁹ | −0.071 | −395 | −445 | −432 | −431 | −388 | 1.46×10¹⁷ |
| 300 | 10²⁰ | −0.038 | −292 | −341 | −328 | −327 | −286 | 4.85×10¹⁷ |
| 300 | 3×10²⁰ | −0.006 | −199 | −248 | −232 | −234 | −196 | 1.43×10¹⁸ |
| 300 | 10²¹ | +0.038 | −99 | −146 | −126 | −132 | −103 | 4.45×10¹⁸ |
| 600 | 10¹⁷ | −0.490 | −947 | −977 | −976 | −973 | −950 | 3.56×10¹⁴ |
| 600 | 3×10¹⁷ | −0.434 | −852 | −883 | −881 | −878 | −855 | 1.07×10¹⁵ |
| 600 | 10¹⁸ | −0.371 | −748 | −779 | −777 | −774 | −751 | 3.56×10¹⁵ |
| 600 | 3×10¹⁸ | −0.314 | −653 | −684 | −683 | −679 | −656 | 1.07×10¹⁶ |
| 600 | 10¹⁹ | −0.252 | −550 | −580 | −579 | −576 | −553 | 3.56×10¹⁶ |
| 600 | 3×10¹⁹ | −0.195 | −455 | −486 | −484 | −481 | −458 | 1.06×10¹⁷ |
| 600 | 10²⁰ | −0.132 | −351 | −382 | −380 | −377 | −355 | 3.52×10¹⁷ |
| 600 | 3×10²⁰ | −0.072 | −257 | −286 | −286 | −282 | −261 | 1.04×10¹⁸ |
| 600 | 10²¹ | 0.000 | −154 | −179 | −182 | −177 | −160 | 3.20×10¹⁸ |
| 900 | 10¹⁷ | −0.779 | −981 | −996 | −1006 | −998 | −984 | 2.68×10¹⁴ |
| 900 | 3×10¹⁷ | −0.693 | −887 | −901 | −911 | −903 | −889 | 8.05×10¹⁴ |
| 900 | 10¹⁸ | −0.600 | −783 | −797 | −807 | −799 | −786 | 2.68×10¹⁵ |
| 900 | 3×10¹⁸ | −0.515 | −688 | −703 | −713 | −704 | −691 | 8.05×10¹⁵ |
| 900 | 10¹⁹ | −0.421 | −585 | −599 | −609 | −601 | −587 | 2.68×10¹⁶ |
| 900 | 3×10¹⁹ | −0.336 | −490 | −504 | −514 | −506 | −493 | 8.03×10¹⁶ |
| 900 | 10²⁰ | −0.241 | −386 | −400 | −411 | −402 | −389 | 2.66×10¹⁷ |
| 900 | 3×10²⁰ | −0.154 | −292 | −305 | −316 | −307 | −294 | 7.83×10¹⁷ |
| 900 | 10²¹ | −0.051 | −188 | −198 | −212 | −202 | −191 | 2.44×10¹⁸ |

With four different tenths of the k-points left out of the fit, the mean S at 300 K and 10¹⁹ electrons per cm³ is −524.5, −525.9, −520.7 and −522.9.

### Limits

The error bar on a Seebeck coefficient from the bands alone is its largest change when a tenth of the k-points is left out of the fit. That covers the sampling alone, and not the functional or the model. Two of the holes' bands meet within 0.1 eV of the edge. The series rounds such a crossing, which can move the mass by more than its error bar. Spin–orbit coupling is left out of S17, though heavy elements make up much of a band edge in the run that relaxed the cell, so that side's mass is uncertain. No power factor is given for holes. The holes' conductivity mass is over 3 electron masses, so they would go only about an atomic spacing between collisions, and band transport doesn't describe them. No power factor is given for electrons. The electrons' conductivity mass is over 3 electron masses, so they would go only about an atomic spacing between collisions, and band transport doesn't describe them. The holes are so heavy that they may hop, and the Seebeck coefficient of a band then doesn't apply. The electrons are so heavy that they may hop, and the Seebeck coefficient of a band then doesn't apply. The bands are taken as rigid, and as they are at 0 K. Whether the crystal can be doped so far, or survives these temperatures, isn't decided here.
